# Simulated properties of GdTc4Pt12, polymorph F3

GdTc4Pt12 is treated as an alloy, with no charges. A structure search gave the polymorphs and their orderings their names. “The learned potential” is the interatomic potential of that search. Our DFT code, like VASP, is a plane-wave DFT code. These logs supplement a report on the compound, whose other calculations supply the inputs that aren't derived here.

F3-1, one ordering of polymorph F3, as partly relaxed in r²SCAN+rVV10 with no U, in fractional coordinates:
Pm; a 10.136, b 3.899, c 14.071, α 90.0, β 109.9, γ 90.0
Gd 1a 0.189 0.000 0.521
Gd 1a 0.715 0.000 0.164
Tc 1a 0.674 0.000 0.874
Tc 1b 0.865 0.500 0.904
Tc 1b 0.795 0.500 0.595
Tc 1b 0.262 0.500 0.959
Tc 1a 0.078 0.000 0.931
Tc 1b 0.583 0.500 0.436
Tc 1b 0.098 0.500 0.061
Tc 1a 0.765 0.000 0.467
Pt 1a 0.605 0.000 0.577
Pt 1a 0.478 0.000 0.981
Pt 1b 0.221 0.500 0.673
Pt 1b 0.404 0.500 0.549
Pt 1b 0.034 0.500 0.786
Pt 1a 0.296 0.000 0.099
Pt 1a 0.237 0.000 0.816
Pt 1a 0.437 0.000 0.702
Pt 1b 0.454 0.500 0.842
Pt 1a 0.996 0.000 0.636
Pt 1b 0.639 0.500 0.730
Pt 1a 0.835 0.000 0.761
Pt 1b 0.158 0.500 0.366
Pt 1b 0.970 0.500 0.491
Pt 1a 0.366 0.000 0.400
Pt 1b 0.688 0.500 0.008
Pt 1a 0.904 0.000 0.041
Pt 1a 0.541 0.000 0.289
Pt 1b 0.744 0.500 0.320
Pt 1b 0.933 0.500 0.192
Pt 1a 0.950 0.000 0.342
Pt 1b 0.499 0.500 0.128
Pt 1a 0.136 0.000 0.217
Pt 1b 0.339 0.500 0.253
Gd has 14 neighbours at 2.81–3.90 Å (uncounted ones from 3.95, among them Tc); Tc has 9 to 12 neighbours at 2.52–2.98 Å (uncounted ones from 2.94); Pt has 2 to 12 neighbours at 2.58–2.99 Å (uncounted ones from 2.79).

F3-8, an ordering of polymorph F3, as partly relaxed in r²SCAN+rVV10 with no U, in fractional coordinates:
Pm; a 10.159, b 3.893, c 14.082, α 90.0, β 110.0, γ 90.0
Gd 1a 0.190 0.000 0.520
Gd 1a 0.715 0.000 0.162
Tc 1a 0.669 0.000 0.866
Tc 1b 0.860 0.500 0.900
Tc 1b 0.261 0.500 0.959
Tc 1b 0.638 0.500 0.737
Tc 1a 0.079 0.000 0.931
Tc 1b 0.581 0.500 0.432
Tc 1b 0.099 0.500 0.062
Tc 1a 0.758 0.000 0.461
Pt 1a 0.607 0.000 0.579
Pt 1a 0.476 0.000 0.981
Pt 1b 0.216 0.500 0.672
Pt 1b 0.410 0.500 0.552
Pt 1b 0.037 0.500 0.788
Pt 1a 0.296 0.000 0.100
Pt 1b 0.799 0.500 0.605
Pt 1a 0.239 0.000 0.816
Pt 1a 0.437 0.000 0.701
Pt 1b 0.457 0.500 0.840
Pt 1a 0.000 0.000 0.635
Pt 1a 0.836 0.000 0.762
Pt 1b 0.156 0.500 0.365
Pt 1b 0.974 0.500 0.491
Pt 1a 0.368 0.000 0.402
Pt 1b 0.689 0.500 0.009
Pt 1a 0.904 0.000 0.040
Pt 1a 0.542 0.000 0.287
Pt 1b 0.747 0.500 0.322
Pt 1b 0.933 0.500 0.191
Pt 1a 0.948 0.000 0.342
Pt 1b 0.498 0.500 0.129
Pt 1a 0.136 0.000 0.217
Pt 1b 0.339 0.500 0.255
Gd has 14 neighbours at 2.82–3.89 Å; Tc has 11 or 12 neighbours at 2.53–2.96 Å (uncounted ones from 2.98); Pt has 4 to 12 neighbours at 2.59–3.01 Å (uncounted ones from 2.81).

A calculation below may use another cell or other axes, or relax the structure again.

## Magnetism of GdTc4Pt12, polymorph F3

These runs look for the magnetic ground state. They fix a Hubbard U, try several fillings of the open shells, and go on to compare spin orders where there are any to compare.

Starting structure, polymorph F3 (state F3-1), from a relaxation in r²SCAN+rVV10 that didn't meet its tolerances
atoms  volume (Å³ an atom)
34     15.377

Our DFT code, linear response in r²SCAN+U, polymorph F3, in a first state, with U in = Gd 4.0 eV, cell repeated 2×1×1
Crystal: 68 atoms, lattice volume = 1045.648 Å³
Gd (atom 8 and its equivalents): n₀ = 7.0457, χ₀ = -0.0145 eV⁻¹, χ = -0.0137 eV⁻¹, U = 4.002 eV
Gd (atom 9 and its equivalents): n₀ = 7.0439, χ₀ = -0.0142 eV⁻¹, χ = -0.0134 eV⁻¹, U = 3.963 eV

Our DFT code, linear response in r²SCAN+U, polymorph F3, in the lowest state of the search below, with U in = Gd 4.0 eV, cell repeated 2×1×1
Crystal: 68 atoms, lattice volume = 1045.648 Å³
Gd (atom 8 and its equivalents): n₀ = 7.0457, χ₀ = -0.0145 eV⁻¹, χ = -0.0137 eV⁻¹, U = 4.002 eV
Gd (atom 9 and its equivalents): n₀ = 7.0439, χ₀ = -0.0142 eV⁻¹, χ = -0.0134 eV⁻¹, U = 3.963 eV

U by element, polymorph F3. The U used comes from the state before the last search, as the mean over that element's sites, and the last column is how far it moves when recalculated in that search's lowest state
element  U used (eV)  from                           change (eV)
Gd       4.0          not calculated: a trial value  no usable value

Occupation-matrix control in r²SCAN+U, polymorph F3, Gd with 7 electrons: 3 of 3 starts converged, and the lowest 3 end within 1 meV an ion of each other
above lowest (eV an ion)  gap (eV)  moments (μB)
0.0000                    0.00      Gd +7.03,+7.03

The routes to the ground state at that U, polymorph F3. Each is named for its start, which the run is free to leave. The fillings tried have the nominal charge's count of electrons, or one within an electron of it. Where none of them beat the state that the search began with, an element's lowest filling is that state's
route                          E (eV)         gap (eV)  moments (μB)
lowest of all                  -362862.64709  0.0       Gd +7.03,+7.03
each element's lowest filling  -362862.64709  0.0       Gd +7.03,+7.03
Our code's search              -362862.64704  0.0       Gd +7.03,+7.03
U-ramping                      not converged            none

The state that goes on, after relaxation of the cell and atoms in r²SCAN+U+D4, polymorph F3
state      atoms  volume (Å³ an atom)  space group  E (eV)         gap (eV)  moments (μB)
filling 1  34     15.427               Pm           -362867.24083  0.0       Gd +5.02,+7.03

The primitive cell to which the supercells and wavevectors below refer, and its spins, polymorph F3.
An atom of Gd ended this relaxation with a far smaller moment than the search's lowest state has, so this is probably an excited state, and what is calculated from it is unreliable
a =  -0.0000  -3.9004  -0.0000  (Å; length 3.900)
b = -10.1532  -0.0001   0.0138  (Å; length 10.153)
c =   4.7919  -0.0001 -13.2514  (Å; length 14.091)
element  fractional position   moment (μB)
Gd       0.9993 0.1892 0.5214  +5.02
Gd       0.9993 0.7150 0.1639  +7.03

The lowest order after its own relaxation in r²SCAN+U+D4, polymorph F3. A supercell has its own k-mesh, so this energy doesn't compare with the primitive cell's
state         atoms  volume (Å³ an atom)  space group  E (eV)         gap (eV)  moments (μB)
lowest order  68     15.431               Pm           -725741.67246  0.0       Tc |m| 0.00 to 0.51 Gd +7.03,+7.03,+7.03,-7.03



Our DFT code, the lowest of the runs with spin–orbit coupling, polymorph F3. Fully relativistic potentials give this energy a zero of its own
Magnetization: |M| = 13.9962 μB,  M = (+13.9962, -0.0000, +0.0052) μB
E sigma→0 (E₀):  -724345.648151 eV
--- Hubbard shell moments (per corrected site; Tr N in electrons; μ in μ_B) ---
  shell 0 (Gd): Tr N=7.0438  μ_S=(+6.9202, -0.0000, +0.0000)  μ_L=(+0.0188, -0.0000, +0.0002)  μ=(+6.9391, -0.0000, +0.0002)
  shell 1 (Gd): Tr N=7.0415  μ_S=(+6.9224, -0.0000, -0.0001)  μ_L=(+0.0176, -0.0000, -0.0006)  μ=(+6.9400, -0.0000, -0.0007)
  shell 2 (Gd): Tr N=7.0438  μ_S=(+6.9203, -0.0000, +0.0000)  μ_L=(+0.0188, +0.0000, +0.0002)  μ=(+6.9390, -0.0000, +0.0002)
  shell 3 (Gd): Tr N=7.0416  μ_S=(-6.9224, -0.0000, +0.0001)  μ_L=(-0.0176, +0.0000, +0.0006)  μ=(-6.9400, -0.0000, +0.0007)

On the structure relaxed in r2SCAN+D4 with a U on the f shells, polymorph F3 (68 atoms, Pm, 15.431 Å³ an atom). The gaps are between the points of a coarse k-mesh, and so are upper limits
method and order                                    E (eV)         gap (eV)  net moment (μB)  moments (μB)
r2SCAN+D4 with a U on the f shells, lowest order    -725741.62184  0.0       14.06            Tc |m| 0.00 to 0.56 Gd +7.03,+7.03,+7.03,-7.03
r2SCAN+D4 with a U on the f shells, parallel spins  -725741.62222  0.0       29.0             Tc |m| 0.00 to 0.53 Gd +7.03,+7.03,+7.03,+7.03
HSE06+D4, lowest order                              -725010.33343  0.0       13.98            Tc |m| 0.03 to 1.65 Gd +7.01,+7.01,+7.00,-7.01 Pt |m| 0.00 to 0.13

### Limits

An order is the lowest only among the collinear ones that were tried, and on the one state of the open shells that they started from. Any temperature is for classical spins with fitted couplings. For an open f shell that isn't half filled, those leave out the shell's large anisotropy, and the temperature is no prediction.

## Charges and bonding of GdTc4Pt12 in polymorph F3

Values are weighted means over 2 orderings of this polymorph, ordering F3-1 (Pm) (61%) and ordering F3-8 (Pm) (38%), which together stand for 100% of its weight at 300 K. Each one's share includes the orderings that it stands for, which have no DFT of their own.

Bader's analysis divides space at the surfaces across which the electron density has no gradient, so that each nucleus has a basin. The basins were found in the density of all electrons, rebuilt from the projector-augmented waves, with the weights of Yu and Trinkle in critic2. The smooth valence density was then added up in them, since a grid can't resolve the cusps at the nuclei.

### Ordering F3-1 (Pm)

The cell has 34 atoms, and these vectors in Å, which fix the axes x, y and z and all fractional coordinates: a₁ = (0.0000, -3.8994, 0.0000); a₂ = (-10.1362, 0.0000, 0.0122); a₃ = (4.7818, 0.0000, -13.2333). The density is that of r²SCAN+rVV10 in VASP at 600 eV, on a 9×4×3 mesh of k-points, and is tabulated on a grid of 60×150×216 points. A Hubbard U − J of 2.6 eV on the f shell of Gd is added, as calculated in VASP for this composition, chosen within the range tried to match HSE06's moment, and the structure is kept as it was relaxed, without a U and with the relaxation's own spins. That relaxation ended with no gap. The spins are parallel, as in the relaxation, which need not be the lowest order.

```
       N       E                     dE             d eps       ncg     rms          rms(c)
DAV:   1     0.153805107813E+05    0.15381E+05   -0.35387E+05 49848   0.260E+03
DAV:   2     0.844920958809E+03   -0.14536E+05   -0.14140E+05 50896   0.106E+03
DAV:   3    -0.160803902574E+04   -0.24530E+04   -0.23129E+04 62852   0.432E+02
DAV:   4    -0.189335561959E+04   -0.28532E+03   -0.25345E+03 71092   0.158E+02
DAV:   5    -0.192923693300E+04   -0.35881E+02   -0.32645E+02 81376   0.487E+01
DAV:   6    -0.193285202804E+04   -0.36151E+01   -0.34171E+01 89792   0.141E+01    0.434E+02
DAV:   7    -0.152123227178E+04    0.41162E+03   -0.14456E+02 69400   0.417E+01    0.293E+02
DAV:   8    -0.152820294862E+04   -0.69707E+01   -0.76844E+01 69720   0.538E+01    0.126E+02
DAV:   9    -0.153382246195E+04   -0.56195E+01   -0.48280E+01 75384   0.306E+01    0.660E+01
DAV:  10    -0.152485496338E+04    0.89675E+01   -0.17350E+01 67928   0.157E+01    0.369E+01
DAV:  11    -0.152505667224E+04   -0.20171E+00   -0.53069E+00 73728   0.882E+00    0.273E+01
DAV:  12    -0.152456878840E+04    0.48788E+00   -0.32492E+00 71712   0.715E+00    0.177E+01
DAV:  13    -0.152441687840E+04    0.15191E+00   -0.90393E-01 71344   0.433E+00    0.135E+01
DAV:  14    -0.152438618529E+04    0.30693E-01   -0.23895E-01 74552   0.250E+00    0.112E+01
DAV:  15    -0.152439044159E+04   -0.42563E-02   -0.25467E-01 71664   0.284E+00    0.624E+00
DAV:  16    -0.152434893124E+04    0.41510E-01   -0.17828E-01 71488   0.245E+00    0.479E+00
DAV:  17    -0.152434593734E+04    0.29939E-02   -0.62049E-02 77656   0.113E+00    0.311E+00
DAV:  18    -0.152434563326E+04    0.30407E-03   -0.15675E-02 79840   0.488E-01    0.154E+00
DAV:  19    -0.152434558505E+04    0.48217E-04   -0.40430E-03 79160   0.230E-01    0.925E-01
DAV:  20    -0.152434513776E+04    0.44729E-03   -0.38638E-03 72480   0.224E-01    0.589E-01
DAV:  21    -0.152434503188E+04    0.10588E-03   -0.13457E-03 69904   0.161E-01    0.452E-01
DAV:  22    -0.152434513931E+04   -0.10743E-03   -0.62468E-04 71104   0.103E-01    0.318E-01
DAV:  23    -0.152434508588E+04    0.53434E-04   -0.31348E-04 73936   0.100E-01    0.897E-02
DAV:  24    -0.152434508775E+04   -0.18691E-05   -0.12376E-04 62088   0.410E-02    0.671E-02
DAV:  25    -0.152434510454E+04   -0.16798E-04   -0.29019E-05 34544   0.227E-02    0.539E-02
DAV:  26    -0.152434512696E+04   -0.22416E-04   -0.44419E-05 40344   0.209E-02    0.510E-02
DAV:  27    -0.152434514263E+04   -0.15668E-04   -0.31680E-05 36000   0.183E-02    0.423E-02
DAV:  28    -0.152434515804E+04   -0.15416E-04   -0.18923E-05 33040   0.139E-02    0.370E-02
DAV:  29    -0.152434519435E+04   -0.36304E-04   -0.89747E-05 52008   0.185E-02    0.317E-02
DAV:  30    -0.152434518880E+04    0.55440E-05   -0.11349E-05 29344   0.138E-02
   1 F= -.15243452E+04 E0= -.15242865E+04  d E =-.117404E+00  mag=   -14.1248
```

This is critic2's table, with the atoms in order of atomic number. Volumes are in bohr³, each of 0.14818 Å³. The last column has the valence electrons in each basin, and the columns cp, ncp and mult, which label the sites, aren't used. Nor are Pop and Lap, the sums of the whole density and its Laplacian, which the cusps spoil.

```
* Integrated atomic properties
# Integrable properties 1 to 4
# Id   cp   ncp   Name  Z   mult     Volume            Pop             Lap          electrons
  1    1    1      Tc   43  --   8.66257383E+01  5.95999815E+01 -2.74848039E+00  1.42695684E+01
  2    2    2      Tc   43  --   8.67869333E+01  4.12632763E+01  3.74706051E+00  1.44194821E+01
  3    3    3      Tc   43  --   8.70975714E+01  4.09698661E+01 -4.79196353E+00  1.43693011E+01
  4    4    4      Tc   43  --   8.70025521E+01  4.27561613E+01  2.54124105E+00  1.43450098E+01
  5    5    5      Tc   43  --   8.61137944E+01  4.12711159E+01  1.78008892E+00  1.44750400E+01
  6    6    6      Tc   43  --   8.66951417E+01  4.11096546E+01  2.42443732E+00  1.43510939E+01
  7    7    7      Tc   43  --   8.80072104E+01  4.26444138E+01 -2.01905589E+00  1.44398034E+01
  8    8    8      Tc   43  --   8.56794252E+01  4.56033506E+01 -1.20835315E+00  1.43873128E+01
  9    9    9      Gd   64  --   8.92705064E+01  6.03073589E+01  1.67911715E+00  1.63973708E+01
  10   10   10     Gd   64  --   8.98746951E+01  6.15482086E+01  1.46390785E+00  1.63996214E+01
  11   11   11     Pt   78  --   1.05908052E+02  7.70720926E+01  9.73632335E+00  1.83514497E+01
  12   12   12     Pt   78  --   1.10629279E+02  8.31642116E+01  2.07999256E+00  1.83244980E+01
  13   13   13     Pt   78  --   1.14774699E+02  8.23777017E+01  1.17408777E+01  1.83594111E+01
  14   14   14     Pt   78  --   1.12948161E+02  7.54052863E+01 -9.59708923E+00  1.83742177E+01
  15   15   15     Pt   78  --   1.08449944E+02  9.05221081E+01 -9.01990097E+00  1.83378912E+01
  16   16   16     Pt   78  --   1.06749565E+02  7.48770187E+01  4.53181496E+00  1.83504327E+01
  17   17   17     Pt   78  --   1.07608909E+02  7.48638765E+01 -1.55395519E+00  1.82503009E+01
  18   18   18     Pt   78  --   1.10650750E+02  7.59443821E+01 -5.00841394E+00  1.82511962E+01
  19   19   19     Pt   78  --   1.07309439E+02  1.26305362E+02 -1.51184537E+01  1.81894797E+01
  20   20   20     Pt   78  --   1.11593770E+02  7.49863433E+01 -2.01441373E+00  1.83774742E+01
  21   21   21     Pt   78  --   1.07483535E+02  7.98352384E+01  2.23666042E+01  1.82933195E+01
  22   22   22     Pt   78  --   1.08453846E+02  7.84018678E+01 -1.15107390E+01  1.83827112E+01
  23   23   23     Pt   78  --   1.12224443E+02  7.84115154E+01 -8.97498882E+00  1.82969116E+01
  24   24   24     Pt   78  --   1.13054695E+02  7.67778264E+01  4.72159877E+00  1.84402330E+01
  25   25   25     Pt   78  --   1.09400958E+02  7.76709209E+01 -2.12388701E+00  1.82640435E+01
  26   26   26     Pt   78  --   1.12693340E+02  7.93496140E+01 -9.71073232E+00  1.84863424E+01
  27   27   27     Pt   78  --   1.10696173E+02  7.82932728E+01 -2.00478592E+00  1.85352075E+01
  28   28   28     Pt   78  --   1.11112667E+02  8.07804661E+01  4.87839557E+00  1.83618574E+01
  29   29   29     Pt   78  --   1.13538931E+02  7.65830408E+01 -3.03279922E+00  1.84529130E+01
  30   30   30     Pt   78  --   1.15449560E+02  7.78240018E+01  2.50064844E+00  1.84001294E+01
  31   31   31     Pt   78  --   1.14335089E+02  7.66532143E+01 -2.71111128E+00  1.83491036E+01
  32   32   32     Pt   78  --   1.14615726E+02  8.18071231E+01  4.31737765E+00  1.84113333E+01
  33   33   33     Pt   78  --   1.07388424E+02  7.65715183E+01  7.12959862E-02  1.81471714E+01
  34   34   34     Pt   78  --   1.07965984E+02  8.18253348E+01  1.25683414E+01  1.81587718E+01
------------------------------------------------------------------------------------------------
  Sum                            3.52818951E+03  2.41337673E+03  2.78657097E-11  5.88000004E+02
```

critic2 took 4.8 s, reading the grids included, with 16 threads (AMD EPYC).

The basins hold 588.000 of the cell's 588 valence electrons, and fill 522.82 of its 522.82 Å³. An atom's charge is the valence count that the calculation gives it, less the electrons N in its basin. Its radius is that of a sphere of the basin's volume.

The moments are sums of VASP's spin density in soft-edged spheres round the atoms, as large as can be without overlapping (radii Gd 1.27 Å). They miss the spin between the spheres, so they can lie below VASP's projected moments.

| Site | Atoms | Fractional position | Valence | N | Charge (e) | Volume (Å³) | Radius (Å) | Moment in a sphere (μB) |
| --- | --- | --- | --- | --- | --- | --- | --- | --- |
| Gd1 | 1 | 0.000 0.189 0.521 | 18 | 16.397 | +1.603 | 13.23 | 1.47 | -7.02 |
| Gd2 | 1 | 0.000 0.715 0.164 | 18 | 16.400 | +1.600 | 13.32 | 1.47 | -7.02 |
| Tc1 | 1 | 0.000 0.674 0.874 | 15 | 14.270 | +0.730 | 12.84 | 1.45 | -0.08 |
| Tc2 | 1 | 0.500 0.865 0.904 | 15 | 14.419 | +0.581 | 12.86 | 1.45 | +0.03 |
| Tc3 | 1 | 0.500 0.795 0.595 | 15 | 14.369 | +0.631 | 12.91 | 1.46 | +0.01 |
| Tc4 | 1 | 0.500 0.262 0.959 | 15 | 14.345 | +0.655 | 12.89 | 1.45 | +0.02 |
| Tc5 | 1 | 0.000 0.078 0.931 | 15 | 14.475 | +0.525 | 12.76 | 1.45 | -0.02 |
| Tc6 | 1 | 0.500 0.583 0.436 | 15 | 14.351 | +0.649 | 12.85 | 1.45 | +0.01 |
| Tc7 | 1 | 0.500 0.098 0.061 | 15 | 14.440 | +0.560 | 13.04 | 1.46 | 0.00 |
| Tc8 | 1 | 0.000 0.765 0.467 | 15 | 14.387 | +0.613 | 12.70 | 1.45 | -0.01 |
| Pt1 | 1 | 0.000 0.605 0.577 | 18 | 18.351 | -0.351 | 15.69 | 1.55 | 0.00 |
| Pt2 | 1 | 0.000 0.478 0.981 | 18 | 18.325 | -0.325 | 16.39 | 1.58 | +0.01 |
| Pt3 | 1 | 0.500 0.221 0.673 | 18 | 18.359 | -0.359 | 17.01 | 1.60 | +0.02 |
| Pt4 | 1 | 0.500 0.404 0.549 | 18 | 18.374 | -0.374 | 16.74 | 1.59 | +0.02 |
| Pt5 | 1 | 0.500 0.034 0.786 | 18 | 18.338 | -0.338 | 16.07 | 1.57 | +0.01 |
| Pt6 | 1 | 0.000 0.296 0.099 | 18 | 18.350 | -0.350 | 15.82 | 1.56 | 0.00 |
| Pt7 | 1 | 0.000 0.237 0.816 | 18 | 18.250 | -0.250 | 15.95 | 1.56 | 0.00 |
| Pt8 | 1 | 0.000 0.437 0.702 | 18 | 18.251 | -0.251 | 16.40 | 1.58 | +0.01 |
| Pt9 | 1 | 0.500 0.454 0.842 | 18 | 18.189 | -0.189 | 15.90 | 1.56 | +0.01 |
| Pt10 | 1 | 0.000 0.996 0.636 | 18 | 18.378 | -0.378 | 16.54 | 1.58 | +0.01 |
| Pt11 | 1 | 0.500 0.639 0.730 | 18 | 18.293 | -0.293 | 15.93 | 1.56 | +0.01 |
| Pt12 | 1 | 0.000 0.835 0.761 | 18 | 18.383 | -0.383 | 16.07 | 1.57 | 0.00 |
| Pt13 | 1 | 0.500 0.158 0.366 | 18 | 18.297 | -0.297 | 16.63 | 1.58 | +0.02 |
| Pt14 | 1 | 0.500 0.970 0.491 | 18 | 18.440 | -0.440 | 16.75 | 1.59 | +0.02 |
| Pt15 | 1 | 0.000 0.366 0.400 | 18 | 18.264 | -0.264 | 16.21 | 1.57 | +0.02 |
| Pt16 | 1 | 0.500 0.688 0.008 | 18 | 18.486 | -0.486 | 16.70 | 1.59 | 0.00 |
| Pt17 | 1 | 0.000 0.904 0.041 | 18 | 18.535 | -0.535 | 16.40 | 1.58 | +0.01 |
| Pt18 | 1 | 0.000 0.541 0.289 | 18 | 18.362 | -0.362 | 16.47 | 1.58 | +0.01 |
| Pt19 | 1 | 0.500 0.744 0.320 | 18 | 18.453 | -0.453 | 16.82 | 1.59 | +0.02 |
| Pt20 | 1 | 0.500 0.933 0.192 | 18 | 18.400 | -0.400 | 17.11 | 1.60 | +0.02 |
| Pt21 | 1 | 0.000 0.950 0.342 | 18 | 18.349 | -0.349 | 16.94 | 1.59 | +0.02 |
| Pt22 | 1 | 0.500 0.499 0.128 | 18 | 18.411 | -0.411 | 16.98 | 1.59 | +0.02 |
| Pt23 | 1 | 0.000 0.137 0.217 | 18 | 18.147 | -0.147 | 15.91 | 1.56 | 0.00 |
| Pt24 | 1 | 0.500 0.339 0.253 | 18 | 18.159 | -0.159 | 16.00 | 1.56 | +0.01 |

For an error bar the charges were found again in r²SCAN+U with lighter settings: 500 eV, a 3×1×1 mesh, a grid of 48×120×180 points and no rVV10.

```
* Integrated atomic properties
# Integrable properties 1 to 4
# Id   cp   ncp   Name  Z   mult     Volume            Pop             Lap          electrons
  1    1    1      Tc   43  --   8.66530599E+01  4.09869882E+01  2.28251916E+01  1.42668112E+01
  2    2    2      Tc   43  --   8.67649070E+01  4.27747918E+01  4.58892409E+00  1.44220805E+01
  3    3    3      Tc   43  --   8.72106552E+01  4.16143733E+01 -2.88862076E+00  1.43752187E+01
  4    4    4      Tc   43  --   8.70104716E+01  4.07011370E+01  7.12334241E+00  1.43415075E+01
  5    5    5      Tc   43  --   8.60513604E+01  4.09283587E+01 -2.47107539E+00  1.44677669E+01
  6    6    6      Tc   43  --   8.67211383E+01  4.13159848E+01 -1.28696411E+01  1.43530197E+01
  7    7    7      Tc   43  --   8.80257807E+01  5.26678780E+01 -2.02658523E+01  1.44397451E+01
  8    8    8      Tc   43  --   8.56619841E+01  4.33086412E+01  7.63718324E+00  1.43898109E+01
  9    9    9      Gd   64  --   8.92020573E+01  6.49462278E+01  1.07600061E+02  1.63911356E+01
  10   10   10     Gd   64  --   8.95278222E+01  6.13225987E+01  1.45391374E+02  1.63775841E+01
  11   11   11     Pt   78  --   1.05998045E+02  7.80108431E+01  7.77114960E+01  1.83578456E+01
  12   12   12     Pt   78  --   1.10504975E+02  7.24387617E+01 -8.80754748E+01  1.83135851E+01
  13   13   13     Pt   78  --   1.14840622E+02  7.47491495E+01 -1.31921443E+00  1.83651703E+01
  14   14   14     Pt   78  --   1.12897688E+02  7.34907441E+01 -9.00148635E+00  1.83654449E+01
  15   15   15     Pt   78  --   1.08427123E+02  7.59130417E+01 -8.75415081E+00  1.83393609E+01
  16   16   16     Pt   78  --   1.06888365E+02  7.58464296E+01  7.34033683E+01  1.83560469E+01
  17   17   17     Pt   78  --   1.07587002E+02  7.40941268E+01  3.10714984E+01  1.82537713E+01
  18   18   18     Pt   78  --   1.10667050E+02  7.33572938E+01 -7.21320110E+01  1.82510482E+01
  19   19   19     Pt   78  --   1.07288548E+02  7.21506849E+01  7.30069281E+00  1.81843749E+01
  20   20   20     Pt   78  --   1.11640199E+02  7.28049747E+01  6.70041647E-01  1.83807000E+01
  21   21   21     Pt   78  --   1.07588436E+02  7.25445558E+01 -6.34276899E+00  1.83017009E+01
  22   22   22     Pt   78  --   1.08410353E+02  8.63029388E+01 -1.14304456E+01  1.83776807E+01
  23   23   23     Pt   78  --   1.12157929E+02  2.36957361E+02 -5.00255337E+01  1.82997168E+01
  24   24   24     Pt   78  --   1.13003454E+02  7.47119417E+01  4.70351480E+01  1.84367677E+01
  25   25   25     Pt   78  --   1.09291877E+02  4.25016767E+02 -8.07338340E+01  1.82561972E+01
  26   26   26     Pt   78  --   1.12795533E+02  7.26661871E+01  1.17740275E+01  1.84973789E+01
  27   27   27     Pt   78  --   1.10804531E+02  7.30111222E+01  1.68181424E+01  1.85382653E+01
  28   28   28     Pt   78  --   1.11142515E+02  4.39808517E+02 -1.37029897E+02  1.83593486E+01
  29   29   29     Pt   78  --   1.13516805E+02  7.29450974E+01 -5.84540517E+01  1.84503065E+01
  30   30   30     Pt   78  --   1.15457106E+02  7.94894240E+01  7.53378899E+00  1.84031094E+01
  31   31   31     Pt   78  --   1.14362660E+02  7.89655107E+01  4.79471581E+01  1.83532797E+01
  32   32   32     Pt   78  --   1.14728586E+02  1.52593723E+02 -1.17951426E+01  1.84214184E+01
  33   33   33     Pt   78  --   1.07373760E+02  7.89256414E+01 -7.06334979E+01  1.81515176E+01
  34   34   34     Pt   78  --   1.07987110E+02  7.51603662E+01  2.77912600E+01  1.81612972E+01
------------------------------------------------------------------------------------------------
  Sum                            3.52818951E+03  3.23252218E+03  9.13011888E-11  5.88000013E+02
```

critic2 took 2.5 s, reading the grids included, with 16 threads (AMD EPYC).

The error bar is the size of the change in each element's mean. It covers the settings, but neither the functional nor the choice of how to divide space.

| Element | First run (e) | Lighter settings (e) | ± |
| --- | --- | --- | --- |
| Gd | +1.601 | +1.616 | 0.014 |
| Tc | +0.618 | +0.618 | 0.000 |
| Pt | -0.339 | -0.341 | 0.001 |

Hirshfeld's rule divides space otherwise. It shares the density at each point among the atoms in proportion to their free, neutral densities, and usually gives smaller charges. Here it was applied to the smooth valence density of the first run.

```
* Integrated atomic properties
# Integrable properties 1 to 4
# Id   cp   ncp   Name  Z   mult     Volume            Pop             Lap          electrons
  1    1    1      Tc   43  --   1.02929323E+02  6.04736265E+01  2.24286830E+00  1.51165556E+01
  2    2    2      Tc   43  --   9.93935133E+01  4.19693621E+01  1.65557815E+00  1.51048120E+01
  3    3    3      Tc   43  --   1.02173464E+02  4.17460862E+01  1.92836610E+00  1.51230650E+01
  4    4    4      Tc   43  --   1.02099042E+02  4.35457737E+01  1.97290782E+00  1.51117479E+01
  5    5    5      Tc   43  --   9.75501586E+01  4.19161545E+01  1.50365749E+00  1.51017296E+01
  6    6    6      Tc   43  --   1.01733909E+02  4.18952186E+01  1.96541870E+00  1.51138162E+01
  7    7    7      Tc   43  --   1.01457771E+02  4.33368864E+01  1.74402481E+00  1.51125709E+01
  8    8    8      Tc   43  --   9.94493798E+01  4.63326275E+01  1.77837880E+00  1.50956138E+01
  9    9    9      Gd   64  --   1.26878543E+02  6.20552806E+01  4.28325878E+00  1.80961138E+01
  10   10   10     Gd   64  --   1.27524349E+02  6.32868398E+01  4.18341642E+00  1.80901408E+01
  11   11   11     Pt   78  --   9.81249280E+01  7.66101839E+01 -1.19886422E+00  1.79056252E+01
  12   12   12     Pt   78  --   1.02884644E+02  8.27888076E+01 -9.28335613E-01  1.79593398E+01
  13   13   13     Pt   78  --   1.07154797E+02  8.20353664E+01 -7.98043333E-01  1.80257779E+01
  14   14   14     Pt   78  --   1.04726371E+02  7.50143942E+01 -9.39821337E-01  1.79940213E+01
  15   15   15     Pt   78  --   1.00203193E+02  9.00819155E+01 -1.08980062E+00  1.79105931E+01
  16   16   16     Pt   78  --   9.89711869E+01  7.44169852E+01 -1.16933177E+00  1.79058358E+01
  17   17   17     Pt   78  --   1.01909158E+02  7.45475510E+01 -7.72339568E-01  1.79433240E+01
  18   18   18     Pt   78  --   1.04903200E+02  7.56756543E+01 -6.15706652E-01  1.79888907E+01
  19   19   19     Pt   78  --   1.02366806E+02  1.26065057E+02 -6.24593300E-01  1.79551406E+01
  20   20   20     Pt   78  --   1.03099726E+02  7.45510139E+01 -1.04255639E+00  1.79542935E+01
  21   21   21     Pt   78  --   1.00443197E+02  7.94624910E+01 -9.01158839E-01  1.79310757E+01
  22   22   22     Pt   78  --   9.92114985E+01  7.79082233E+01 -1.22634894E+00  1.79036615E+01
  23   23   23     Pt   78  --   1.05654498E+02  7.81090884E+01 -7.30405374E-01  1.80026714E+01
  24   24   24     Pt   78  --   1.02704197E+02  7.62601941E+01 -1.31539036E+00  1.79386389E+01
  25   25   25     Pt   78  --   1.03289299E+02  7.73736137E+01 -7.56583091E-01  1.79751425E+01
  26   26   26     Pt   78  --   1.01808157E+02  7.87930658E+01 -1.39302981E+00  1.79471430E+01
  27   27   27     Pt   78  --   9.86348371E+01  7.76224816E+01 -1.63880426E+00  1.78856216E+01
  28   28   28     Pt   78  --   1.02858208E+02  8.03583091E+01 -1.00496682E+00  1.79513785E+01
  29   29   29     Pt   78  --   1.02856019E+02  7.60550915E+01 -1.31973257E+00  1.79407919E+01
  30   30   30     Pt   78  --   1.06310509E+02  7.74173338E+01 -9.36032827E-01  1.80034443E+01
  31   31   31     Pt   78  --   1.06193226E+02  7.62746395E+01 -9.04948237E-01  1.79807561E+01
  32   32   32     Pt   78  --   1.05620206E+02  8.13889934E+01 -9.92807053E-01  1.80043270E+01
  33   33   33     Pt   78  --   1.03388797E+02  7.63778130E+01 -5.03694421E-01  1.79583818E+01
  34   34   34     Pt   78  --   1.03683395E+02  8.16306019E+01 -4.54579972E-01  1.79679620E+01
------------------------------------------------------------------------------------------------
  Sum                            3.52818951E+03  2.41337673E+03 -8.66524907E-10  5.88000004E+02
```

critic2 took 16.9 s, reading the grids included, with 16 threads (AMD EPYC).

| Element | Valence | Mean N | Hirshfeld charge (e) | Bader charge (e) |
| --- | --- | --- | --- | --- |
| Gd | 18 | 18.093 | -0.093 | +1.601 |
| Tc | 15 | 15.110 | -0.110 | +0.618 |
| Pt | 18 | 17.956 | +0.044 | -0.339 |

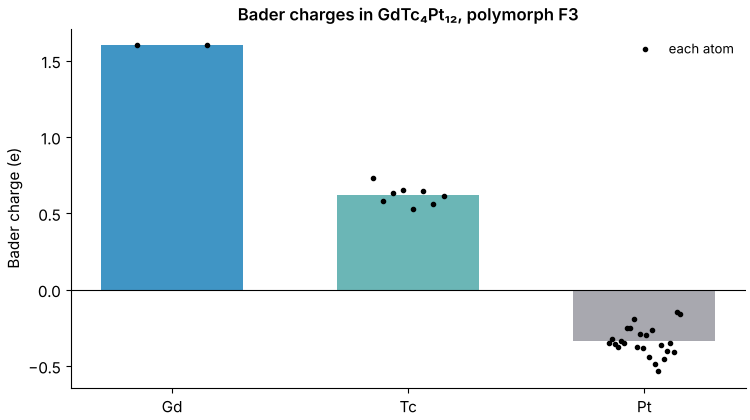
Ordering F3-1 (Pm). The Bader charge of each atom (dots) and each element's mean (bars).

Neighbours are pairs with no third atom in the sphere that they span, and within 1.2 times either atom's nearest distance, with each distance scaled by the two covalent radii. A contact with under a fifth of the density of the densest one between the same elements is left out, as is one whose line dips twice. Along each pair's straight line the density of all electrons was interpolated, and its least value found. That lies close to the bond critical point of an unbent bond. It is low where closed shells touch, and higher where electrons are shared. Its place divides the distance into two radii.

| Pair | Distance (Å) | In the cell | Least density (e/Å³) | First radius (Å) | Second radius (Å) |
| --- | --- | --- | --- | --- | --- |
| Tc3–Tc6 | 2.523 | 1 | 0.595 | 1.26 | 1.26 |
| Tc4–Tc7 | 2.542 | 1 | 0.575 | 1.27 | 1.27 |
| Tc3–Tc8 | 2.600 | 2 | 0.523 | 1.30 | 1.30 |
| Tc6–Tc8 | 2.615 | 2 | 0.508 | 1.31 | 1.31 |
| Tc5–Tc7 | 2.627 | 2 | 0.489 | 1.31 | 1.31 |
| Tc2–Tc7 | 2.631 | 1 | 0.495 | 1.29 | 1.34 |
| Tc4–Tc5 | 2.637 | 2 | 0.478 | 1.32 | 1.32 |
| Tc1–Tc2 | 2.679 | 2 | 0.453 | 1.34 | 1.34 |
| Tc2–Tc5 | 2.836 | 2 | 0.309 | 1.42 | 1.42 |
| Pt23–Pt6 | 2.689 | 1 | 0.440 | 1.34 | 1.34 |
| Pt14–Pt19 | 2.694 | 1 | 0.437 | 1.35 | 1.35 |
| Pt16–Pt9 | 2.705 | 1 | 0.429 | 1.35 | 1.35 |
| Pt2–Pt9 | 2.710 | 2 | 0.424 | 1.35 | 1.35 |
| Pt11–Pt12 | 2.714 | 2 | 0.427 | 1.36 | 1.36 |
| Pt13–Pt20 | 2.715 | 1 | 0.421 | 1.36 | 1.36 |
| Pt3–Pt9 | 2.722 | 1 | 0.414 | 1.36 | 1.36 |
| Pt8–Pt9 | 2.735 | 2 | 0.405 | 1.37 | 1.37 |
| Pt2–Pt7 | 2.736 | 1 | 0.391 | 1.37 | 1.37 |
| Pt12–Pt5 | 2.737 | 2 | 0.411 | 1.37 | 1.37 |
| Pt15–Pt18 | 2.741 | 1 | 0.378 | 1.37 | 1.37 |
| Pt23–Pt24 | 2.749 | 2 | 0.393 | 1.37 | 1.37 |
| Pt1–Pt4 | 2.751 | 2 | 0.373 | 1.38 | 1.38 |
| Pt18–Pt24 | 2.751 | 2 | 0.398 | 1.38 | 1.38 |
| Pt11–Pt8 | 2.756 | 2 | 0.393 | 1.38 | 1.38 |
| Pt18–Pt19 | 2.758 | 2 | 0.401 | 1.38 | 1.38 |
| Pt5–Pt7 | 2.760 | 2 | 0.393 | 1.38 | 1.38 |
| Pt22–Pt6 | 2.762 | 2 | 0.366 | 1.38 | 1.38 |
| Pt20–Pt23 | 2.770 | 2 | 0.365 | 1.39 | 1.39 |
| Pt10–Pt14 | 2.771 | 2 | 0.390 | 1.39 | 1.39 |
| Pt10–Pt12 | 2.772 | 1 | 0.365 | 1.39 | 1.39 |
| Pt3–Pt7 | 2.773 | 2 | 0.355 | 1.39 | 1.39 |
| Pt22–Pt24 | 2.774 | 1 | 0.377 | 1.39 | 1.39 |
| Pt17–Pt23 | 2.778 | 1 | 0.375 | 1.39 | 1.39 |
| Pt15–Pt24 | 2.787 | 2 | 0.368 | 1.39 | 1.39 |
| Pt15–Pt4 | 2.790 | 2 | 0.375 | 1.40 | 1.40 |
| Pt19–Pt21 | 2.791 | 2 | 0.379 | 1.40 | 1.40 |
| Pt13–Pt15 | 2.795 | 2 | 0.361 | 1.40 | 1.40 |
| Pt2–Pt22 | 2.799 | 2 | 0.368 | 1.40 | 1.40 |
| Pt10–Pt5 | 2.805 | 2 | 0.355 | 1.40 | 1.40 |
| Pt13–Pt21 | 2.808 | 2 | 0.362 | 1.40 | 1.40 |
| Pt13–Pt24 | 2.809 | 1 | 0.353 | 1.40 | 1.40 |
| Pt1–Pt15 | 2.814 | 1 | 0.353 | 1.41 | 1.41 |
| Pt13–Pt23 | 2.814 | 2 | 0.332 | 1.41 | 1.41 |
| Pt16–Pt2 | 2.815 | 2 | 0.357 | 1.41 | 1.41 |
| Pt14–Pt21 | 2.816 | 2 | 0.361 | 1.41 | 1.41 |
| Pt15–Pt23 | 2.821 | 1 | 0.347 | 1.41 | 1.41 |
| Pt17–Pt20 | 2.823 | 2 | 0.350 | 1.41 | 1.41 |
| Pt11–Pt4 | 2.831 | 1 | 0.336 | 1.42 | 1.42 |
| Pt1–Pt12 | 2.836 | 1 | 0.338 | 1.42 | 1.42 |
| Pt24–Pt6 | 2.836 | 2 | 0.335 | 1.42 | 1.42 |
| Pt11–Pt9 | 2.837 | 1 | 0.332 | 1.42 | 1.42 |
| Pt1–Pt11 | 2.839 | 2 | 0.328 | 1.42 | 1.42 |
| Pt1–Pt8 | 2.841 | 1 | 0.328 | 1.39 | 1.45 |
| Pt4–Pt8 | 2.841 | 2 | 0.344 | 1.42 | 1.42 |
| Pt16–Pt17 | 2.848 | 2 | 0.342 | 1.42 | 1.42 |
| Pt3–Pt8 | 2.852 | 2 | 0.337 | 1.43 | 1.43 |
| Pt10–Pt7 | 2.855 | 1 | 0.320 | 1.40 | 1.46 |
| Pt7–Pt9 | 2.866 | 2 | 0.320 | 1.43 | 1.43 |
| Pt3–Pt5 | 2.871 | 1 | 0.312 | 1.44 | 1.44 |
| Pt2–Pt6 | 2.874 | 1 | 0.318 | 1.44 | 1.44 |
| Pt18–Pt6 | 2.959 | 1 | 0.263 | 1.48 | 1.48 |
| Pt7–Pt8 | 2.983 | 1 | 0.255 | 1.46 | 1.52 |
| Pt21–Pt23 | 2.989 | 1 | 0.258 | 1.49 | 1.49 |
| Tc8–Pt1 | 2.585 | 1 | 0.510 | 1.24 | 1.34 |
| Tc5–Pt6 | 2.630 | 1 | 0.461 | 1.24 | 1.39 |
| Tc5–Pt7 | 2.650 | 1 | 0.448 | 1.25 | 1.40 |
| Tc1–Pt12 | 2.652 | 1 | 0.458 | 1.27 | 1.38 |
| Tc3–Pt14 | 2.665 | 1 | 0.451 | 1.28 | 1.39 |
| Tc6–Pt19 | 2.667 | 1 | 0.445 | 1.28 | 1.39 |
| Tc2–Pt16 | 2.675 | 1 | 0.439 | 1.28 | 1.39 |
| Tc1–Pt16 | 2.679 | 2 | 0.410 | 1.29 | 1.39 |
| Tc2–Pt17 | 2.679 | 2 | 0.431 | 1.26 | 1.42 |
| Tc3–Pt1 | 2.687 | 2 | 0.423 | 1.26 | 1.42 |
| Tc1–Pt17 | 2.688 | 1 | 0.433 | 1.29 | 1.40 |
| Tc8–Pt10 | 2.709 | 1 | 0.409 | 1.27 | 1.44 |
| Tc5–Pt17 | 2.712 | 1 | 0.383 | 1.27 | 1.44 |
| Tc4–Pt6 | 2.715 | 2 | 0.406 | 1.28 | 1.44 |
| Tc7–Pt6 | 2.717 | 2 | 0.397 | 1.28 | 1.44 |
| Tc4–Pt5 | 2.719 | 1 | 0.396 | 1.31 | 1.41 |
| Tc7–Pt17 | 2.719 | 2 | 0.399 | 1.28 | 1.44 |
| Tc2–Pt11 | 2.723 | 1 | 0.390 | 1.31 | 1.42 |
| Tc6–Pt1 | 2.736 | 2 | 0.386 | 1.29 | 1.45 |
| Tc3–Pt10 | 2.740 | 2 | 0.385 | 1.29 | 1.45 |
| Tc2–Pt12 | 2.745 | 2 | 0.371 | 1.29 | 1.45 |
| Tc4–Pt7 | 2.745 | 2 | 0.381 | 1.29 | 1.45 |
| Tc5–Pt5 | 2.747 | 2 | 0.376 | 1.32 | 1.43 |
| Tc4–Pt22 | 2.749 | 1 | 0.388 | 1.32 | 1.43 |
| Tc1–Pt11 | 2.753 | 2 | 0.381 | 1.32 | 1.43 |
| Tc8–Pt18 | 2.754 | 1 | 0.369 | 1.29 | 1.46 |
| Tc2–Pt5 | 2.759 | 1 | 0.374 | 1.30 | 1.46 |
| Tc1–Pt8 | 2.768 | 1 | 0.348 | 1.30 | 1.47 |
| Tc6–Pt18 | 2.769 | 2 | 0.367 | 1.30 | 1.47 |
| Tc8–Pt14 | 2.787 | 2 | 0.334 | 1.34 | 1.45 |
| Tc5–Pt12 | 2.789 | 1 | 0.351 | 1.31 | 1.48 |
| Tc6–Pt4 | 2.796 | 1 | 0.355 | 1.34 | 1.45 |
| Tc8–Pt19 | 2.800 | 2 | 0.326 | 1.34 | 1.46 |
| Tc3–Pt11 | 2.847 | 1 | 0.324 | 1.34 | 1.51 |
| Tc6–Pt15 | 2.851 | 2 | 0.308 | 1.37 | 1.48 |
| Tc1–Pt2 | 2.864 | 1 | 0.314 | 1.35 | 1.52 |
| Tc4–Pt2 | 2.867 | 2 | 0.302 | 1.38 | 1.49 |
| Tc7–Pt23 | 2.868 | 2 | 0.302 | 1.35 | 1.52 |
| Tc1–Pt9 | 2.879 | 2 | 0.301 | 1.38 | 1.50 |
| Tc7–Pt20 | 2.886 | 1 | 0.289 | 1.39 | 1.50 |
| Tc6–Pt24 | 2.896 | 1 | 0.279 | 1.39 | 1.51 |
| Tc4–Pt9 | 2.936 | 1 | 0.267 | 1.41 | 1.53 |
| Tc3–Pt5 | 2.944 | 1 | 0.256 | 1.41 | 1.53 |
| Tc3–Pt12 | 2.955 | 2 | 0.253 | 1.42 | 1.54 |
| Tc7–Pt24 | 2.961 | 1 | 0.252 | 1.42 | 1.54 |
| Tc8–Pt21 | 2.977 | 1 | 0.253 | 1.40 | 1.58 |
| Gd2–Pt21 | 2.807 | 1 | 0.304 | 1.35 | 1.46 |
| Gd1–Pt3 | 2.825 | 2 | 0.302 | 1.36 | 1.47 |
| Gd1–Pt21 | 2.840 | 1 | 0.282 | 1.36 | 1.48 |
| Gd2–Pt22 | 2.844 | 2 | 0.294 | 1.37 | 1.48 |
| Gd1–Pt4 | 2.847 | 2 | 0.288 | 1.37 | 1.48 |
| Gd1–Pt13 | 2.859 | 2 | 0.286 | 1.37 | 1.49 |
| Gd2–Pt2 | 2.860 | 1 | 0.288 | 1.37 | 1.49 |
| Gd1–Pt15 | 2.863 | 1 | 0.285 | 1.37 | 1.49 |
| Gd2–Pt20 | 2.871 | 2 | 0.281 | 1.38 | 1.49 |
| Gd2–Pt16 | 2.874 | 2 | 0.261 | 1.38 | 1.49 |
| Gd1–Pt14 | 2.876 | 2 | 0.268 | 1.38 | 1.50 |
| Gd2–Pt19 | 2.880 | 2 | 0.267 | 1.38 | 1.50 |
| Gd2–Pt18 | 2.880 | 1 | 0.277 | 1.38 | 1.50 |
| Gd1–Pt8 | 2.906 | 1 | 0.248 | 1.39 | 1.51 |
| Gd1–Pt10 | 2.934 | 1 | 0.246 | 1.41 | 1.53 |
| Gd2–Pt17 | 2.979 | 1 | 0.220 | 1.43 | 1.55 |
| Gd1–Gd1 | 3.899 | 1 | 0.120 | 1.95 | 1.95 |
| Gd2–Gd2 | 3.899 | 1 | 0.116 | 1.95 | 1.95 |

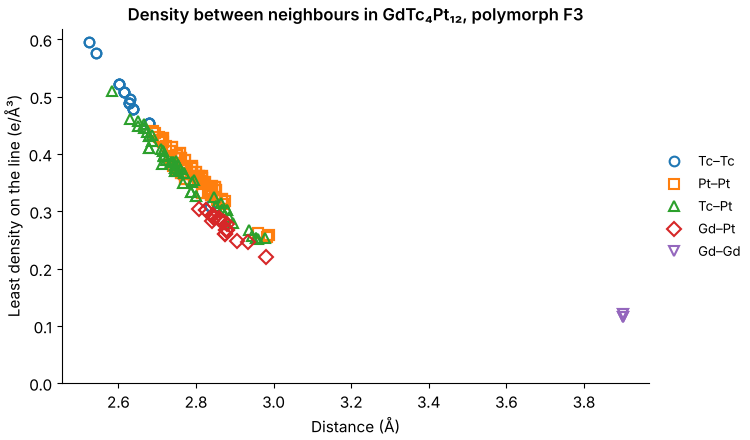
Ordering F3-1 (Pm). The least electron density on the straight line between each pair of neighbours, against their distance.

This is the density in e/Å³ along the densest contact of each pair of elements, against the share of the way from the first atom to the second.

| Share | Tc–Tc, 2.52 Å | Pt–Pt, 2.69 Å | Tc–Pt, 2.58 Å | Gd–Pt, 2.81 Å | Gd–Gd, 3.90 Å |
| --- | --- | --- | --- | --- | --- |
| 0.15 | 13.6 | 23.9 | 12.7 | 22.1 | 5.86 |
| 0.20 | 7.56 | 9.73 | 7.07 | 6.74 | 2.21 |
| 0.25 | 4.35 | 4.43 | 3.83 | 3.27 | 0.807 |
| 0.30 | 2.3 | 2.07 | 1.9 | 1.65 | 0.317 |
| 0.35 | 1.28 | 1.07 | 1.01 | 0.833 | 0.166 |
| 0.40 | 0.827 | 0.657 | 0.644 | 0.462 | 0.127 |
| 0.45 | 0.643 | 0.486 | 0.523 | 0.322 | 0.12 |
| 0.50 | 0.595 | 0.44 | 0.52 | 0.311 | 0.12 |
| 0.55 | 0.64 | 0.486 | 0.606 | 0.388 | 0.12 |
| 0.60 | 0.822 | 0.658 | 0.826 | 0.575 | 0.127 |
| 0.65 | 1.27 | 1.07 | 1.32 | 0.971 | 0.166 |
| 0.70 | 2.28 | 2.06 | 2.46 | 1.85 | 0.317 |
| 0.75 | 4.32 | 4.41 | 5.11 | 3.92 | 0.807 |
| 0.80 | 7.53 | 9.7 | 10.9 | 8.65 | 2.21 |
| 0.85 | 13.6 | 23.9 | 27.6 | 20.6 | 5.86 |

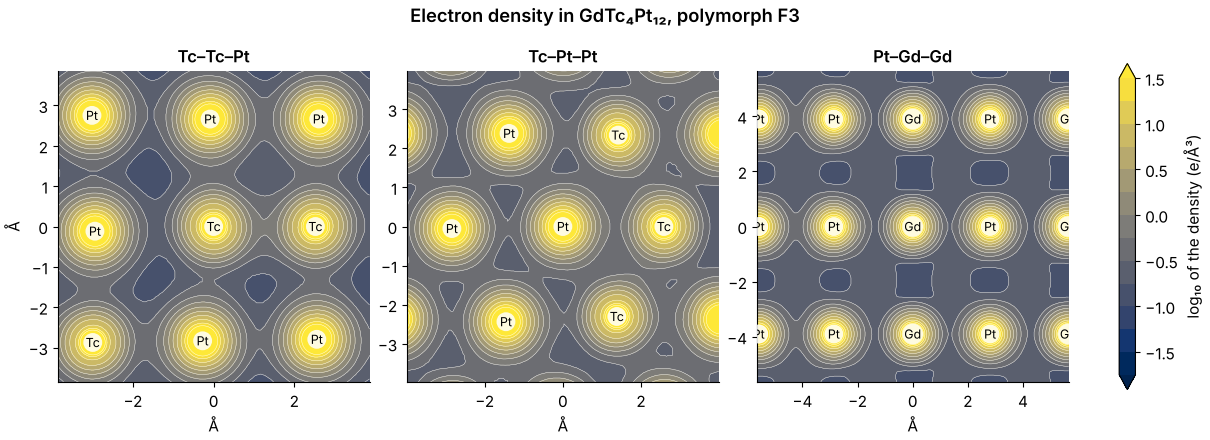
Ordering F3-1 (Pm). The density of all electrons in planes through Tc–Tc–Pt, Tc–Pt–Pt and Pt–Gd–Gd, with contours a quarter of a decade apart. Atoms within 0.35 Å of a plane are labelled.

The electron localisation function, ELF, is near 1 where electrons pair, 0.5 in a uniform gas, and near 0 between closed shells. It was found from the smooth valence orbitals, as the mean of the two spins', on a grid of 24×64×84 points, so it is only qualitative near a nucleus, and means nothing inside the cores. These are its values along the same lines.

| Share | Tc–Tc | Pt–Pt | Tc–Pt | Gd–Pt | Gd–Gd |
| --- | --- | --- | --- | --- | --- |
| 0.25 | 0.74 | 0.57 | 0.70 | 0.80 | 0.53 |
| 0.30 | 0.62 | 0.45 | 0.52 | 0.71 | 0.17 |
| 0.35 | 0.46 | 0.35 | 0.31 | 0.50 | 0.07 |
| 0.40 | 0.38 | 0.30 | 0.23 | 0.23 | 0.08 |
| 0.45 | 0.39 | 0.29 | 0.28 | 0.13 | 0.12 |
| 0.50 | 0.41 | 0.30 | 0.36 | 0.17 | 0.14 |
| 0.55 | 0.38 | 0.29 | 0.38 | 0.28 | 0.12 |
| 0.60 | 0.37 | 0.30 | 0.37 | 0.38 | 0.08 |
| 0.65 | 0.45 | 0.35 | 0.39 | 0.44 | 0.07 |
| 0.70 | 0.61 | 0.44 | 0.47 | 0.51 | 0.17 |
| 0.75 | 0.73 | 0.57 | 0.59 | 0.59 | 0.53 |

| Pair | Mean ELF where the density is least |
| --- | --- |
| Tc–Tc | 0.39 |
| Pt–Pt | 0.28 |
| Tc–Pt | 0.28 |
| Gd–Pt | 0.14 |
| Gd–Gd | 0.13 |

Its maxima above 0.6 that lie over 0.45 Å from every nucleus mark bonding pairs, lone pairs, or the closed outer shell of an anion or a cation. One this close to a heavy atom can lie inside its core. In a void with almost no density the function is unreliable. This is the highest beside each site.

| Nearest site | ELF | Fractional position | Distance (Å) | Next nearest | Its distance (Å) |
| --- | --- | --- | --- | --- | --- |
| Gd2 | 0.81 | 0.083 0.750 0.143 | 0.62 | Pt20 | 2.39 |
| Gd1 | 0.81 | 0.875 0.172 0.488 | 0.65 | Pt13 | 2.22 |
| Tc7 | 0.80 | 0.500 0.062 0.083 | 0.56 | Pt20 | 2.33 |
| Tc4 | 0.80 | 0.500 0.281 0.929 | 0.52 | Pt9 | 2.45 |
| Tc2 | 0.80 | 0.500 0.859 0.940 | 0.54 | Pt16 | 2.25 |
| Tc6 | 0.80 | 0.500 0.562 0.393 | 0.57 | Pt19 | 2.39 |
| Tc1 | 0.80 | 0.000 0.688 0.917 | 0.56 | Pt17 | 2.29 |
| Tc5 | 0.79 | 0.042 0.062 0.893 | 0.54 | Pt5 | 2.29 |
| Tc3 | 0.79 | 0.500 0.844 0.619 | 0.49 | Pt10 | 2.45 |
| Tc8 | 0.79 | 0.917 0.812 0.476 | 0.56 | Pt14 | 2.24 |

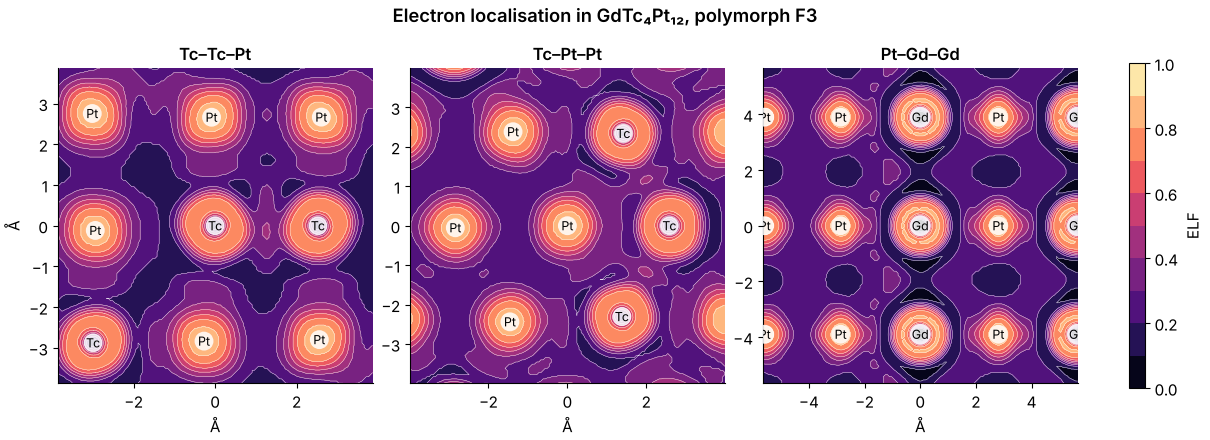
Ordering F3-1 (Pm). The electron localisation function of the valence electrons in planes through Tc–Tc–Pt, Tc–Pt–Pt and Pt–Gd–Gd. Atoms within 0.35 Å of a plane are labelled, and values inside their cores mean nothing. Any specks or ragged edges where the density is low are numerical noise.

VASP averages an electron's electrostatic energy in the smooth density over a small sphere round each nucleus. Between atoms of one element, a lower energy tends to bind the core electrons more tightly. It isn't a core level, which also feels exchange and correlation, and the true shape of the atom's own shells inside its sphere. So calculated core levels can split by more or less. These are VASP's values in eV, with the atoms in order of atomic number.

```
 average (electrostatic) potential at core
       1-100.5696       2-100.3922       3-100.4268       4-100.4499       5-100.2856
       6-100.4648       7-100.3379       8-100.4412       9 -79.4767      10 -79.5764
      11 -91.1844      12 -90.8309      13 -90.4492      14 -90.6578      15 -91.2157
      16 -91.1144      17 -90.9346      18 -90.8413      19 -90.9570      20 -90.9007
      21 -91.2447      22 -91.3005      23 -90.5462      24 -90.9400      25 -90.6375
      26 -90.9982      27 -91.3557      28 -90.9864      29 -90.9798      30 -90.5528
      31 -90.7675      32 -90.5766      33 -90.6956      34 -90.8661
```

| Site | Energy at the core (eV) | Below the element's mean (eV) | Madelung potential of the Bader charges (V) |
| --- | --- | --- | --- |
| Gd1 | -79.477 | -0.05 | -12.45 |
| Gd2 | -79.576 | +0.05 | -11.63 |
| Tc1 | -100.570 | +0.15 | -5.08 |
| Tc2 | -100.392 | -0.03 | -0.93 |
| Tc3 | -100.427 | +0.01 | -3.43 |
| Tc4 | -100.450 | +0.03 | -3.64 |
| Tc5 | -100.286 | -0.14 | +0.26 |
| Tc6 | -100.465 | +0.04 | -4.06 |
| Tc7 | -100.338 | -0.08 | -1.81 |
| Tc8 | -100.441 | +0.02 | -2.36 |
| Pt1 | -91.184 | +0.29 | +3.07 |
| Pt2 | -90.831 | -0.07 | +2.04 |
| Pt3 | -90.449 | -0.45 | +1.04 |
| Pt4 | -90.658 | -0.24 | +1.87 |
| Pt5 | -91.216 | +0.32 | +3.09 |
| Pt6 | -91.114 | +0.22 | +2.97 |
| Pt7 | -90.935 | +0.04 | +0.33 |
| Pt8 | -90.841 | -0.06 | -0.81 |
| Pt9 | -90.957 | +0.06 | -0.97 |
| Pt10 | -90.901 | 0.00 | +2.66 |
| Pt11 | -91.245 | +0.35 | +1.46 |
| Pt12 | -91.300 | +0.40 | +4.32 |
| Pt13 | -90.546 | -0.35 | +0.37 |
| Pt14 | -90.940 | +0.04 | +4.61 |
| Pt15 | -90.638 | -0.26 | +0.16 |
| Pt16 | -90.998 | +0.10 | +5.72 |
| Pt17 | -91.356 | +0.46 | +7.15 |
| Pt18 | -90.986 | +0.09 | +2.13 |
| Pt19 | -90.980 | +0.08 | +4.74 |
| Pt20 | -90.553 | -0.34 | +2.38 |
| Pt21 | -90.767 | -0.13 | +1.91 |
| Pt22 | -90.577 | -0.32 | +2.82 |
| Pt23 | -90.696 | -0.20 | -1.83 |
| Pt24 | -90.866 | -0.03 | -2.21 |

The Madelung potentials are Ewald sums over point charges at the other nuclei. A higher one binds electrons more tightly, but it leaves out the atom's own charge and the shapes of its neighbours, so it need not follow small shifts. Their energy, E = ½ Σ qV, is -1.09 eV per atom with the Bader charges.

### Ordering F3-8 (Pm)

The cell has 34 atoms, and these vectors in Å, which fix the axes x, y and z and all fractional coordinates: a₁ = (0.0000, -3.8932, 0.0000); a₂ = (-10.1595, 0.0000, 0.0171); a₃ = (4.7942, 0.0000, -13.2412). The density is that of r²SCAN+rVV10 in VASP at 600 eV, on a 9×4×3 mesh of k-points, and is tabulated on a grid of 60×150×216 points. A Hubbard U − J of 2.6 eV on the f shell of Gd is added, as calculated in VASP for this composition, chosen within the range tried to match HSE06's moment, and the structure is kept as it was relaxed, without a U and with the relaxation's own spins. That relaxation ended with no gap. The spins are parallel, as in the relaxation, which need not be the lowest order.

```
       N       E                     dE             d eps       ncg     rms          rms(c)
DAV:   1     0.154248363868E+05    0.15425E+05   -0.35323E+05 49624   0.260E+03
DAV:   2     0.857631441569E+03   -0.14567E+05   -0.14172E+05 50920   0.106E+03
DAV:   3    -0.160678104501E+04   -0.24644E+04   -0.23232E+04 62684   0.433E+02
DAV:   4    -0.189375444007E+04   -0.28697E+03   -0.25529E+03 71516   0.158E+02
DAV:   5    -0.192920395324E+04   -0.35450E+02   -0.32266E+02 81288   0.485E+01
DAV:   6    -0.193283166479E+04   -0.36277E+01   -0.34222E+01 90000   0.141E+01    0.433E+02
DAV:   7    -0.152103014773E+04    0.41180E+03   -0.14514E+02 69528   0.420E+01    0.292E+02
DAV:   8    -0.152861196729E+04   -0.75818E+01   -0.80070E+01 69864   0.541E+01    0.126E+02
DAV:   9    -0.153572704599E+04   -0.71151E+01   -0.50517E+01 75408   0.326E+01    0.677E+01
DAV:  10    -0.152445893004E+04    0.11268E+02   -0.24595E+01 68448   0.163E+01    0.377E+01
DAV:  11    -0.152451331724E+04   -0.54387E-01   -0.45547E+00 71920   0.873E+00    0.279E+01
DAV:  12    -0.152449142840E+04    0.21889E-01   -0.20673E+00 71800   0.640E+00    0.178E+01
DAV:  13    -0.152428764799E+04    0.20378E+00   -0.79867E-01 74416   0.421E+00    0.134E+01
DAV:  14    -0.152425070760E+04    0.36940E-01   -0.27201E-01 73816   0.251E+00    0.113E+01
DAV:  15    -0.152422466975E+04    0.26038E-01   -0.27358E-01 71328   0.274E+00    0.655E+00
DAV:  16    -0.152419897820E+04    0.25692E-01   -0.16682E-01 71480   0.220E+00    0.485E+00
DAV:  17    -0.152419735459E+04    0.16236E-02   -0.59863E-02 77664   0.114E+00    0.321E+00
DAV:  18    -0.152419778208E+04   -0.42748E-03   -0.16566E-02 80960   0.514E-01    0.107E+00
DAV:  19    -0.152419802492E+04   -0.24284E-03   -0.37862E-03 81760   0.261E-01    0.893E-01
DAV:  20    -0.152419787797E+04    0.14694E-03   -0.19441E-03 80152   0.184E-01    0.591E-01
DAV:  21    -0.152419761907E+04    0.25890E-03   -0.11959E-03 70856   0.154E-01    0.429E-01
DAV:  22    -0.152419768218E+04   -0.63113E-04   -0.67237E-04 65136   0.101E-01    0.293E-01
DAV:  23    -0.152419765128E+04    0.30899E-04   -0.23096E-04 66480   0.794E-02    0.927E-02
DAV:  24    -0.152419763847E+04    0.12810E-04   -0.89216E-05 58944   0.354E-02    0.664E-02
DAV:  25    -0.152419764229E+04   -0.38207E-05   -0.14011E-05 29296   0.198E-02
   1 F= -.15241976E+04 E0= -.15241397E+04  d E =-.115932E+00  mag=   -14.0176
```

This is critic2's table, with the atoms in order of atomic number. Volumes are in bohr³, each of 0.14818 Å³. The last column has the valence electrons in each basin, and the columns cp, ncp and mult, which label the sites, aren't used. Nor are Pop and Lap, the sums of the whole density and its Laplacian, which the cusps spoil.

```
* Integrated atomic properties
# Integrable properties 1 to 4
# Id   cp   ncp   Name  Z   mult     Volume            Pop             Lap          electrons
  1    1    1      Tc   43  --   8.65038562E+01  4.39414363E+01 -1.60056013E+00  1.43932537E+01
  2    2    2      Tc   43  --   8.72559832E+01  4.20079035E+01 -3.08479783E+00  1.44698020E+01
  3    3    3      Tc   43  --   8.69889990E+01  6.76440985E+01 -3.95576342E+00  1.43546084E+01
  4    4    4      Tc   43  --   8.77512314E+01  4.12722647E+01 -8.34097741E-01  1.43822754E+01
  5    5    5      Tc   43  --   8.60231217E+01  4.33421477E+01  6.18386841E+00  1.44650374E+01
  6    6    6      Tc   43  --   8.64886467E+01  4.30334470E+01 -4.55791503E+00  1.42844220E+01
  7    7    7      Tc   43  --   8.86290605E+01  4.21334867E+01 -8.65951096E+00  1.44442777E+01
  8    8    8      Tc   43  --   8.60778168E+01  4.17740099E+01  2.94345240E+00  1.42785091E+01
  9    9    9      Gd   64  --   8.95051742E+01  6.02581183E+01 -2.81762547E+00  1.63951619E+01
  10   10   10     Gd   64  --   9.01543014E+01  6.51596162E+01 -9.58820184E+00  1.63975519E+01
  11   11   11     Pt   78  --   1.06017251E+02  1.03393409E+02  2.03988587E+01  1.82887299E+01
  12   12   12     Pt   78  --   1.12194392E+02  7.59033023E+01  1.20130885E+00  1.83408340E+01
  13   13   13     Pt   78  --   1.14524144E+02  7.95377851E+01  7.93083313E+00  1.83532494E+01
  14   14   14     Pt   78  --   1.14755118E+02  7.54731396E+01  2.48162307E+00  1.84210430E+01
  15   15   15     Pt   78  --   1.06855959E+02  7.52601692E+01  4.03680068E+00  1.83067071E+01
  16   16   16     Pt   78  --   1.06578352E+02  7.44936312E+01 -8.92006541E-02  1.83461619E+01
  17   17   17     Pt   78  --   1.06178790E+02  8.47007120E+01 -3.10980802E+01  1.82811774E+01
  18   18   18     Pt   78  --   1.07709235E+02  7.82424472E+01 -1.35759034E+01  1.82511079E+01
  19   19   19     Pt   78  --   1.11532453E+02  7.44653569E+01 -1.31138478E+01  1.83776394E+01
  20   20   20     Pt   78  --   1.08186794E+02  7.42820140E+01  1.67207290E+01  1.82583611E+01
  21   21   21     Pt   78  --   1.09545665E+02  8.51610482E+01 -6.16184515E+00  1.82410030E+01
  22   22   22     Pt   78  --   1.07674334E+02  7.47493170E+01  1.06245668E+01  1.84446656E+01
  23   23   23     Pt   78  --   1.12795391E+02  7.56311675E+01 -2.26337974E+01  1.82945081E+01
  24   24   24     Pt   78  --   1.12260986E+02  1.34803395E+02  5.61037717E+01  1.83600526E+01
  25   25   25     Pt   78  --   1.10180325E+02  8.35195271E+01  1.94501487E+00  1.82728263E+01
  26   26   26     Pt   78  --   1.14036532E+02  7.82850061E+01 -7.43707430E+00  1.84822057E+01
  27   27   27     Pt   78  --   1.12141340E+02  7.52331298E+01 -8.74793591E-01  1.85520691E+01
  28   28   28     Pt   78  --   1.10157639E+02  8.12739488E+01  4.90132044E+00  1.83509235E+01
  29   29   29     Pt   78  --   1.13060114E+02  7.82743704E+01  2.80796277E+00  1.84559314E+01
  30   30   30     Pt   78  --   1.15590887E+02  8.25253069E+01 -1.39690129E+01  1.84006069E+01
  31   31   31     Pt   78  --   1.14074450E+02  8.11240102E+01 -8.32753161E+00  1.83377869E+01
  32   32   32     Pt   78  --   1.15011256E+02  8.25807572E+01  5.25735186E+00  1.84122962E+01
  33   33   33     Pt   78  --   1.07668466E+02  7.59460785E+01 -3.90737317E-01  1.81453201E+01
  34   34   34     Pt   78  --   1.07991899E+02  8.93007233E+01  9.23283393E+00  1.81598982E+01
------------------------------------------------------------------------------------------------
  Sum                            3.53209996E+03  2.46472628E+03 -2.15116813E-12  5.88000004E+02
```

critic2 took 6.0 s, reading the grids included, with 16 threads (AMD EPYC).

The basins hold 588.000 of the cell's 588 valence electrons, and fill 523.40 of its 523.40 Å³. An atom's charge is the valence count that the calculation gives it, less the electrons N in its basin. Its radius is that of a sphere of the basin's volume.

The moments are sums of VASP's spin density in soft-edged spheres round the atoms, as large as can be without overlapping (radii Gd 1.28 Å). They miss the spin between the spheres, so they can lie below VASP's projected moments.

| Site | Atoms | Fractional position | Valence | N | Charge (e) | Volume (Å³) | Radius (Å) | Moment in a sphere (μB) |
| --- | --- | --- | --- | --- | --- | --- | --- | --- |
| Gd1 | 1 | 0.000 0.190 0.520 | 18 | 16.395 | +1.605 | 13.26 | 1.47 | -7.02 |
| Gd2 | 1 | 0.000 0.715 0.162 | 18 | 16.398 | +1.602 | 13.36 | 1.47 | -7.02 |
| Tc1 | 1 | 0.000 0.669 0.866 | 15 | 14.393 | +0.607 | 12.82 | 1.45 | -0.02 |
| Tc2 | 1 | 0.500 0.860 0.900 | 15 | 14.470 | +0.530 | 12.93 | 1.46 | 0.00 |
| Tc3 | 1 | 0.500 0.261 0.959 | 15 | 14.355 | +0.645 | 12.89 | 1.45 | 0.00 |
| Tc4 | 1 | 0.500 0.638 0.737 | 15 | 14.382 | +0.618 | 13.00 | 1.46 | +0.02 |
| Tc5 | 1 | 0.000 0.079 0.931 | 15 | 14.465 | +0.535 | 12.75 | 1.45 | -0.01 |
| Tc6 | 1 | 0.500 0.581 0.432 | 15 | 14.284 | +0.716 | 12.82 | 1.45 | +0.02 |
| Tc7 | 1 | 0.500 0.099 0.062 | 15 | 14.444 | +0.556 | 13.13 | 1.46 | +0.01 |
| Tc8 | 1 | 0.000 0.758 0.461 | 15 | 14.278 | +0.722 | 12.76 | 1.45 | -0.01 |
| Pt1 | 1 | 0.000 0.607 0.579 | 18 | 18.289 | -0.289 | 15.71 | 1.55 | +0.01 |
| Pt2 | 1 | 0.000 0.476 0.981 | 18 | 18.341 | -0.341 | 16.63 | 1.58 | +0.01 |
| Pt3 | 1 | 0.500 0.216 0.672 | 18 | 18.353 | -0.353 | 16.97 | 1.59 | +0.02 |
| Pt4 | 1 | 0.500 0.410 0.552 | 18 | 18.421 | -0.421 | 17.00 | 1.60 | +0.02 |
| Pt5 | 1 | 0.500 0.037 0.788 | 18 | 18.307 | -0.307 | 15.83 | 1.56 | 0.00 |
| Pt6 | 1 | 0.000 0.296 0.100 | 18 | 18.346 | -0.346 | 15.79 | 1.56 | 0.00 |
| Pt7 | 1 | 0.500 0.799 0.605 | 18 | 18.281 | -0.281 | 15.73 | 1.55 | +0.01 |
| Pt8 | 1 | 0.000 0.239 0.816 | 18 | 18.251 | -0.251 | 15.96 | 1.56 | 0.00 |
| Pt9 | 1 | 0.000 0.437 0.701 | 18 | 18.378 | -0.378 | 16.53 | 1.58 | +0.01 |
| Pt10 | 1 | 0.500 0.457 0.840 | 18 | 18.258 | -0.258 | 16.03 | 1.56 | +0.01 |
| Pt11 | 1 | 0.000 0.000 0.635 | 18 | 18.241 | -0.241 | 16.23 | 1.57 | +0.02 |
| Pt12 | 1 | 0.000 0.836 0.762 | 18 | 18.445 | -0.445 | 15.96 | 1.56 | 0.00 |
| Pt13 | 1 | 0.500 0.156 0.365 | 18 | 18.294 | -0.294 | 16.71 | 1.59 | +0.02 |
| Pt14 | 1 | 0.500 0.974 0.491 | 18 | 18.360 | -0.360 | 16.64 | 1.58 | +0.02 |
| Pt15 | 1 | 0.000 0.368 0.402 | 18 | 18.273 | -0.273 | 16.33 | 1.57 | +0.02 |
| Pt16 | 1 | 0.500 0.689 0.009 | 18 | 18.482 | -0.482 | 16.90 | 1.59 | +0.01 |
| Pt17 | 1 | 0.000 0.904 0.040 | 18 | 18.552 | -0.552 | 16.62 | 1.58 | +0.01 |
| Pt18 | 1 | 0.000 0.542 0.287 | 18 | 18.351 | -0.351 | 16.32 | 1.57 | +0.02 |
| Pt19 | 1 | 0.500 0.747 0.322 | 18 | 18.456 | -0.456 | 16.75 | 1.59 | +0.02 |
| Pt20 | 1 | 0.500 0.933 0.191 | 18 | 18.401 | -0.401 | 17.13 | 1.60 | +0.02 |
| Pt21 | 1 | 0.000 0.948 0.342 | 18 | 18.338 | -0.338 | 16.90 | 1.59 | +0.02 |
| Pt22 | 1 | 0.500 0.498 0.129 | 18 | 18.412 | -0.412 | 17.04 | 1.60 | +0.02 |
| Pt23 | 1 | 0.000 0.136 0.217 | 18 | 18.145 | -0.145 | 15.95 | 1.56 | +0.01 |
| Pt24 | 1 | 0.500 0.339 0.255 | 18 | 18.160 | -0.160 | 16.00 | 1.56 | +0.01 |

For an error bar the charges were found again in r²SCAN+U with lighter settings: 500 eV, a 3×1×1 mesh, a grid of 48×120×180 points and no rVV10.

```
* Integrated atomic properties
# Integrable properties 1 to 4
# Id   cp   ncp   Name  Z   mult     Volume            Pop             Lap          electrons
  1    1    1      Tc   43  --   8.64643626E+01  4.23757465E+01 -2.56677495E+00  1.43931628E+01
  2    2    2      Tc   43  --   8.72019795E+01  4.93513892E+01  3.93134723E+00  1.44659426E+01
  3    3    3      Tc   43  --   8.69973547E+01  4.08834821E+01  1.50713051E+01  1.43521329E+01
  4    4    4      Tc   43  --   8.78118805E+01  4.09953568E+01  2.83504323E+01  1.43916115E+01
  5    5    5      Tc   43  --   8.60184393E+01  4.08405535E+01 -7.39365544E+00  1.44626289E+01
  6    6    6      Tc   43  --   8.64368365E+01  4.48263843E+01 -7.07159028E+00  1.42858780E+01
  7    7    7      Tc   43  --   8.87094255E+01  6.23655100E+01 -3.07569652E+01  1.44477703E+01
  8    8    8      Tc   43  --   8.60536014E+01  1.73107638E+02 -5.10525884E+01  1.42764503E+01
  9    9    9      Gd   64  --   8.93616335E+01  6.44213598E+01 -5.20528598E+00  1.63849497E+01
  10   10   10     Gd   64  --   8.97786163E+01  6.56863976E+01 -3.28353926E-01  1.63773127E+01
  11   11   11     Pt   78  --   1.06024100E+02  8.12192475E+01  4.18365774E+01  1.82923068E+01
  12   12   12     Pt   78  --   1.12060117E+02  7.56416226E+01 -2.13215099E-02  1.83293225E+01
  13   13   13     Pt   78  --   1.14656634E+02  1.31390161E+02  8.47328681E+00  1.83608083E+01
  14   14   14     Pt   78  --   1.14662681E+02  8.07608204E+01  2.02965508E+01  1.84095024E+01
  15   15   15     Pt   78  --   1.06875614E+02  7.37025977E+01 -2.49515321E+01  1.83124698E+01
  16   16   16     Pt   78  --   1.06725576E+02  7.52996960E+01  1.14931502E+00  1.83553400E+01
  17   17   17     Pt   78  --   1.06185142E+02  1.18183184E+02 -4.95031848E+01  1.82789514E+01
  18   18   18     Pt   78  --   1.07682006E+02  8.41701986E+01  1.17621164E+01  1.82574459E+01
  19   19   19     Pt   78  --   1.11637727E+02  7.56558589E+01  1.61240972E-02  1.83821151E+01
  20   20   20     Pt   78  --   1.08176868E+02  8.70751753E+01 -2.16579220E+00  1.82502965E+01
  21   21   21     Pt   78  --   1.09482212E+02  8.02735820E+01 -2.65495212E+00  1.82385448E+01
  22   22   22     Pt   78  --   1.07802859E+02  8.54806543E+01 -2.47181925E+00  1.84469538E+01
  23   23   23     Pt   78  --   1.12683187E+02  7.94680350E+01 -1.32286846E+01  1.82946353E+01
  24   24   24     Pt   78  --   1.12290813E+02  7.49433033E+01  3.37395000E+01  1.83593176E+01
  25   25   25     Pt   78  --   1.10115610E+02  7.76644315E+01 -1.47714190E+01  1.82683637E+01
  26   26   26     Pt   78  --   1.14203640E+02  7.79007087E+01 -1.36811106E+00  1.84967708E+01
  27   27   27     Pt   78  --   1.12240924E+02  7.55940824E+01 -3.00552073E-01  1.85529387E+01
  28   28   28     Pt   78  --   1.10244632E+02  7.96488127E+01  1.05619908E+01  1.83520795E+01
  29   29   29     Pt   78  --   1.13075431E+02  7.99225559E+01  7.38531177E+00  1.84545464E+01
  30   30   30     Pt   78  --   1.15531470E+02  7.84628501E+01  3.23802963E+00  1.84003440E+01
  31   31   31     Pt   78  --   1.14076786E+02  7.94410064E+01  1.77366137E+01  1.83380666E+01
  32   32   32     Pt   78  --   1.15176779E+02  8.58248877E+01  1.45159465E+01  1.84222595E+01
  33   33   33     Pt   78  --   1.07715073E+02  8.15525892E+01  3.90770946E+00  1.81502557E+01
  34   34   34     Pt   78  --   1.07939953E+02  8.76688572E+01 -6.15957431E+00  1.81585377E+01
------------------------------------------------------------------------------------------------
  Sum                            3.53209996E+03  2.63179874E+03 -8.44693204E-11  5.88000013E+02
```

critic2 took 3.2 s, reading the grids included, with 16 threads (AMD EPYC).

The error bar is the size of the change in each element's mean. It covers the settings, but neither the functional nor the choice of how to divide space.

| Element | First run (e) | Lighter settings (e) | ± |
| --- | --- | --- | --- |
| Gd | +1.604 | +1.619 | 0.015 |
| Tc | +0.616 | +0.616 | 0.000 |
| Pt | -0.339 | -0.340 | 0.001 |

Hirshfeld's rule divides space otherwise. It shares the density at each point among the atoms in proportion to their free, neutral densities, and usually gives smaller charges. Here it was applied to the smooth valence density of the first run.

```
* Integrated atomic properties
# Integrable properties 1 to 4
# Id   cp   ncp   Name  Z   mult     Volume            Pop             Lap          electrons
  1    1    1      Tc   43  --   1.00217768E+02  4.46693054E+01  1.77823930E+00  1.51000141E+01
  2    2    2      Tc   43  --   9.87555962E+01  4.26511189E+01  1.48312456E+00  1.50946369E+01
  3    3    3      Tc   43  --   1.02076751E+02  6.84263363E+01  2.03193294E+00  1.51140559E+01
  4    4    4      Tc   43  --   1.02380682E+02  4.20406310E+01  1.92566044E+00  1.51281006E+01
  5    5    5      Tc   43  --   9.76100381E+01  4.39940493E+01  1.49968084E+00  1.50984286E+01
  6    6    6      Tc   43  --   1.02704473E+02  4.38968235E+01  2.19362440E+00  1.51218191E+01
  7    7    7      Tc   43  --   1.01894695E+02  4.28232935E+01  1.72736834E+00  1.51142869E+01
  8    8    8      Tc   43  --   1.02169687E+02  4.26304365E+01  2.17849144E+00  1.51088403E+01
  9    9    9      Gd   64  --   1.27362395E+02  6.20063835E+01  4.29167155E+00  1.80944545E+01
  10   10   10     Gd   64  --   1.28110701E+02  6.68980756E+01  4.16288878E+00  1.80882308E+01
  11   11   11     Pt   78  --   9.89395598E+01  1.03006087E+02 -1.06440289E+00  1.79141359E+01
  12   12   12     Pt   78  --   1.03968124E+02  7.55175307E+01 -9.37060641E-01  1.79650544E+01
  13   13   13     Pt   78  --   1.06941496E+02  7.91986426E+01 -7.89948549E-01  1.80226271E+01
  14   14   14     Pt   78  --   1.05027141E+02  7.50224589E+01 -1.07321275E+00  1.79824863E+01
  15   15   15     Pt   78  --   9.98184734E+01  7.48654273E+01 -9.75802736E-01  1.79237911E+01
  16   16   16     Pt   78  --   9.89021894E+01  7.40353976E+01 -1.17850578E+00  1.79034476E+01
  17   17   17     Pt   78  --   9.95543362E+01  8.43367067E+01 -9.00704083E-01  1.79281215E+01
  18   18   18     Pt   78  --   1.01990966E+02  7.79282225E+01 -7.77908364E-01  1.79460618E+01
  19   19   19     Pt   78  --   1.02924867E+02  7.40256342E+01 -1.04694742E+00  1.79503430E+01
  20   20   20     Pt   78  --   1.01606172E+02  7.39409848E+01 -8.34370795E-01  1.79265144E+01
  21   21   21     Pt   78  --   1.04224616E+02  8.49060570E+01 -5.99651859E-01  1.79922499E+01
  22   22   22     Pt   78  --   9.79083273E+01  7.41848561E+01 -1.37417289E+00  1.78983041E+01
  23   23   23     Pt   78  --   1.06188984E+02  7.53307793E+01 -7.28599708E-01  1.80022901E+01
  24   24   24     Pt   78  --   1.03787840E+02  1.34399787E+02 -1.08572147E+00  1.79687229E+01
  25   25   25     Pt   78  --   1.03920578E+02  8.32154105E+01 -7.83120184E-01  1.79774505E+01
  26   26   26     Pt   78  --   1.02969419E+02  7.77353421E+01 -1.39121913E+00  1.79493402E+01
  27   27   27     Pt   78  --   9.95389766E+01  7.45491903E+01 -1.62539483E+00  1.78885278E+01
  28   28   28     Pt   78  --   1.02281767E+02  8.08608364E+01 -1.01317452E+00  1.79501861E+01
  29   29   29     Pt   78  --   1.02454633E+02  7.77441322E+01 -1.30396976E+00  1.79418021E+01
  30   30   30     Pt   78  --   1.06415460E+02  8.21172517E+01 -9.37214839E-01  1.80025900E+01
  31   31   31     Pt   78  --   1.06133237E+02  8.07539336E+01 -8.85927098E-01  1.79778257E+01
  32   32   32     Pt   78  --   1.05902952E+02  8.21612534E+01 -9.95829993E-01  1.80037442E+01
  33   33   33     Pt   78  --   1.03675170E+02  7.57525848E+01 -5.06646427E-01  1.79568660E+01
  34   34   34     Pt   78  --   1.03741892E+02  8.91013211E+01 -4.63175831E-01  1.79646538E+01
------------------------------------------------------------------------------------------------
  Sum                            3.53209996E+03  2.46472628E+03  1.85138832E-08  5.88000004E+02
```

critic2 took 20.5 s, reading the grids included, with 16 threads (AMD EPYC).

| Element | Valence | Mean N | Hirshfeld charge (e) | Bader charge (e) |
| --- | --- | --- | --- | --- |
| Gd | 18 | 18.091 | -0.091 | +1.604 |
| Tc | 15 | 15.110 | -0.110 | +0.616 |
| Pt | 18 | 17.956 | +0.044 | -0.339 |

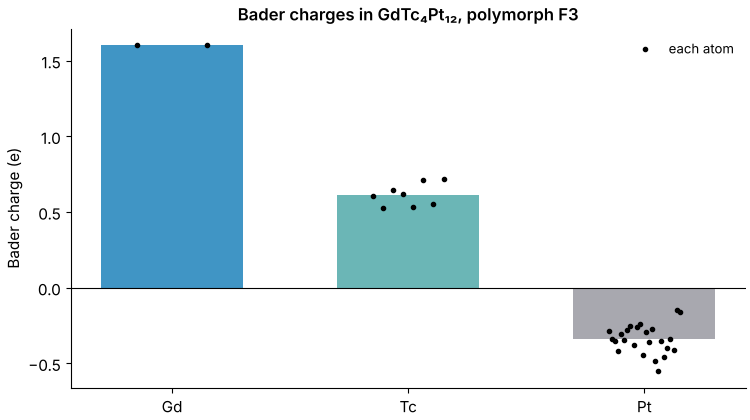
Ordering F3-8 (Pm). The Bader charge of each atom (dots) and each element's mean (bars).

Neighbours are pairs with no third atom in the sphere that they span, and within 1.2 times either atom's nearest distance, with each distance scaled by the two covalent radii. A contact with under a fifth of the density of the densest one between the same elements is left out, as is one whose line dips twice. Along each pair's straight line the density of all electrons was interpolated, and its least value found. That lies close to the bond critical point of an unbent bond. It is low where closed shells touch, and higher where electrons are shared. Its place divides the distance into two radii.

| Pair | Distance (Å) | In the cell | Least density (e/Å³) | First radius (Å) | Second radius (Å) |
| --- | --- | --- | --- | --- | --- |
| Tc3–Tc7 | 2.530 | 1 | 0.587 | 1.26 | 1.26 |
| Tc6–Tc8 | 2.584 | 2 | 0.543 | 1.29 | 1.29 |
| Tc1–Tc4 | 2.603 | 2 | 0.521 | 1.30 | 1.30 |
| Tc2–Tc4 | 2.607 | 1 | 0.490 | 1.30 | 1.30 |
| Tc3–Tc5 | 2.620 | 2 | 0.494 | 1.31 | 1.31 |
| Tc5–Tc7 | 2.633 | 2 | 0.484 | 1.32 | 1.32 |
| Tc1–Tc2 | 2.676 | 2 | 0.451 | 1.34 | 1.34 |
| Tc2–Tc7 | 2.701 | 1 | 0.419 | 1.32 | 1.38 |
| Tc2–Tc5 | 2.871 | 2 | 0.293 | 1.44 | 1.44 |
| Tc1–Pt12 | 2.588 | 1 | 0.505 | 1.24 | 1.35 |
| Tc8–Pt1 | 2.619 | 1 | 0.489 | 1.26 | 1.36 |
| Tc5–Pt6 | 2.630 | 1 | 0.461 | 1.24 | 1.39 |
| Tc6–Pt19 | 2.646 | 1 | 0.458 | 1.27 | 1.38 |
| Tc5–Pt8 | 2.662 | 1 | 0.438 | 1.25 | 1.41 |
| Tc6–Pt7 | 2.673 | 1 | 0.436 | 1.28 | 1.39 |
| Tc8–Pt18 | 2.678 | 1 | 0.430 | 1.29 | 1.39 |
| Tc1–Pt9 | 2.682 | 1 | 0.406 | 1.26 | 1.42 |
| Tc2–Pt16 | 2.683 | 1 | 0.434 | 1.29 | 1.40 |
| Tc3–Pt5 | 2.683 | 1 | 0.430 | 1.29 | 1.40 |
| Tc2–Pt17 | 2.695 | 2 | 0.415 | 1.27 | 1.43 |
| Tc2–Pt12 | 2.698 | 2 | 0.409 | 1.27 | 1.43 |
| Tc4–Pt10 | 2.701 | 1 | 0.413 | 1.30 | 1.40 |
| Tc5–Pt17 | 2.709 | 1 | 0.386 | 1.27 | 1.44 |
| Tc3–Pt6 | 2.712 | 2 | 0.406 | 1.27 | 1.44 |
| Tc7–Pt6 | 2.712 | 2 | 0.399 | 1.27 | 1.44 |
| Tc7–Pt17 | 2.721 | 2 | 0.399 | 1.28 | 1.44 |
| Tc5–Pt5 | 2.730 | 2 | 0.387 | 1.31 | 1.42 |
| Tc4–Pt12 | 2.731 | 2 | 0.396 | 1.28 | 1.45 |
| Tc8–Pt19 | 2.736 | 2 | 0.372 | 1.29 | 1.45 |
| Tc8–Pt7 | 2.739 | 2 | 0.389 | 1.29 | 1.45 |
| Tc4–Pt9 | 2.741 | 2 | 0.384 | 1.29 | 1.45 |
| Tc3–Pt8 | 2.751 | 2 | 0.377 | 1.29 | 1.46 |
| Tc6–Pt18 | 2.751 | 2 | 0.385 | 1.32 | 1.43 |
| Tc3–Pt22 | 2.756 | 1 | 0.378 | 1.32 | 1.43 |
| Tc1–Pt16 | 2.759 | 2 | 0.347 | 1.32 | 1.43 |
| Tc2–Pt5 | 2.767 | 1 | 0.370 | 1.30 | 1.47 |
| Tc1–Pt17 | 2.776 | 1 | 0.366 | 1.30 | 1.47 |
| Tc5–Pt12 | 2.782 | 1 | 0.356 | 1.31 | 1.47 |
| Tc6–Pt1 | 2.792 | 2 | 0.346 | 1.31 | 1.48 |
| Tc6–Pt4 | 2.810 | 1 | 0.342 | 1.32 | 1.49 |
| Tc8–Pt11 | 2.812 | 1 | 0.344 | 1.32 | 1.49 |
| Tc1–Pt10 | 2.829 | 2 | 0.328 | 1.33 | 1.50 |
| Tc4–Pt4 | 2.835 | 1 | 0.323 | 1.36 | 1.47 |
| Tc6–Pt15 | 2.836 | 2 | 0.315 | 1.36 | 1.47 |
| Tc6–Pt24 | 2.837 | 1 | 0.320 | 1.33 | 1.50 |
| Tc8–Pt14 | 2.851 | 2 | 0.295 | 1.37 | 1.48 |
| Tc7–Pt23 | 2.856 | 2 | 0.307 | 1.34 | 1.51 |
| Tc4–Pt7 | 2.861 | 1 | 0.318 | 1.37 | 1.49 |
| Tc3–Pt2 | 2.867 | 2 | 0.301 | 1.38 | 1.49 |
| Tc7–Pt20 | 2.879 | 1 | 0.292 | 1.38 | 1.50 |
| Tc4–Pt1 | 2.890 | 2 | 0.282 | 1.39 | 1.50 |
| Tc1–Pt2 | 2.934 | 1 | 0.274 | 1.38 | 1.56 |
| Tc8–Pt21 | 2.961 | 1 | 0.263 | 1.39 | 1.57 |
| Tc7–Pt24 | 2.976 | 1 | 0.253 | 1.43 | 1.55 |
| Tc3–Pt10 | 3.014 | 1 | 0.228 | 1.45 | 1.57 |
| Pt1–Pt7 | 2.686 | 2 | 0.445 | 1.34 | 1.34 |
| Pt23–Pt6 | 2.686 | 1 | 0.443 | 1.34 | 1.34 |
| Pt14–Pt19 | 2.687 | 1 | 0.442 | 1.34 | 1.34 |
| Pt2–Pt8 | 2.708 | 1 | 0.411 | 1.35 | 1.35 |
| Pt13–Pt20 | 2.709 | 1 | 0.423 | 1.35 | 1.35 |
| Pt10–Pt16 | 2.718 | 1 | 0.420 | 1.36 | 1.36 |
| Pt10–Pt9 | 2.719 | 2 | 0.420 | 1.36 | 1.36 |
| Pt1–Pt4 | 2.725 | 2 | 0.402 | 1.36 | 1.36 |
| Pt10–Pt2 | 2.737 | 2 | 0.405 | 1.37 | 1.37 |
| Pt11–Pt7 | 2.746 | 2 | 0.401 | 1.37 | 1.37 |
| Pt23–Pt24 | 2.754 | 2 | 0.390 | 1.38 | 1.38 |
| Pt5–Pt8 | 2.756 | 2 | 0.393 | 1.38 | 1.38 |
| Pt18–Pt24 | 2.756 | 2 | 0.394 | 1.38 | 1.38 |
| Pt22–Pt6 | 2.756 | 2 | 0.370 | 1.38 | 1.38 |
| Pt11–Pt14 | 2.757 | 2 | 0.395 | 1.38 | 1.38 |
| Pt12–Pt5 | 2.758 | 2 | 0.390 | 1.38 | 1.38 |
| Pt10–Pt3 | 2.762 | 1 | 0.387 | 1.38 | 1.38 |
| Pt3–Pt8 | 2.763 | 2 | 0.362 | 1.38 | 1.38 |
| Pt19–Pt21 | 2.768 | 2 | 0.394 | 1.38 | 1.38 |
| Pt18–Pt19 | 2.770 | 2 | 0.393 | 1.39 | 1.39 |
| Pt20–Pt23 | 2.771 | 2 | 0.365 | 1.39 | 1.39 |
| Pt14–Pt7 | 2.772 | 1 | 0.377 | 1.39 | 1.39 |
| Pt15–Pt18 | 2.780 | 1 | 0.352 | 1.39 | 1.39 |
| Pt15–Pt24 | 2.783 | 2 | 0.369 | 1.39 | 1.39 |
| Pt22–Pt24 | 2.787 | 1 | 0.368 | 1.39 | 1.39 |
| Pt17–Pt23 | 2.788 | 1 | 0.368 | 1.39 | 1.39 |
| Pt15–Pt4 | 2.792 | 2 | 0.374 | 1.40 | 1.40 |
| Pt13–Pt24 | 2.795 | 1 | 0.365 | 1.40 | 1.40 |
| Pt2–Pt22 | 2.803 | 2 | 0.366 | 1.40 | 1.40 |
| Pt4–Pt9 | 2.804 | 2 | 0.370 | 1.40 | 1.40 |
| Pt13–Pt21 | 2.806 | 2 | 0.363 | 1.40 | 1.40 |
| Pt13–Pt23 | 2.807 | 2 | 0.336 | 1.40 | 1.40 |
| Pt14–Pt21 | 2.810 | 2 | 0.362 | 1.41 | 1.41 |
| Pt1–Pt12 | 2.815 | 1 | 0.352 | 1.41 | 1.41 |
| Pt1–Pt9 | 2.818 | 1 | 0.343 | 1.38 | 1.44 |
| Pt3–Pt5 | 2.823 | 1 | 0.339 | 1.41 | 1.41 |
| Pt1–Pt15 | 2.825 | 1 | 0.347 | 1.41 | 1.41 |
| Pt17–Pt20 | 2.826 | 2 | 0.348 | 1.41 | 1.41 |
| Pt11–Pt5 | 2.829 | 2 | 0.337 | 1.41 | 1.41 |
| Pt11–Pt12 | 2.829 | 1 | 0.327 | 1.41 | 1.41 |
| Pt16–Pt17 | 2.844 | 2 | 0.342 | 1.42 | 1.42 |
| Pt11–Pt3 | 2.846 | 2 | 0.339 | 1.42 | 1.42 |
| Pt24–Pt6 | 2.853 | 2 | 0.324 | 1.43 | 1.43 |
| Pt15–Pt23 | 2.858 | 1 | 0.326 | 1.43 | 1.43 |
| Pt11–Pt8 | 2.861 | 1 | 0.318 | 1.43 | 1.43 |
| Pt5–Pt7 | 2.869 | 1 | 0.308 | 1.43 | 1.43 |
| Pt2–Pt6 | 2.870 | 1 | 0.320 | 1.44 | 1.44 |
| Pt12–Pt7 | 2.872 | 2 | 0.310 | 1.44 | 1.44 |
| Pt10–Pt8 | 2.881 | 2 | 0.312 | 1.44 | 1.44 |
| Pt18–Pt6 | 2.946 | 1 | 0.269 | 1.47 | 1.47 |
| Pt8–Pt9 | 2.988 | 1 | 0.252 | 1.46 | 1.52 |
| Pt21–Pt23 | 3.008 | 1 | 0.249 | 1.50 | 1.50 |
| Gd2–Pt21 | 2.819 | 1 | 0.297 | 1.35 | 1.47 |
| Gd1–Pt3 | 2.839 | 2 | 0.293 | 1.36 | 1.48 |
| Gd1–Pt15 | 2.842 | 1 | 0.297 | 1.36 | 1.48 |
| Gd1–Pt21 | 2.847 | 1 | 0.279 | 1.37 | 1.48 |
| Gd2–Pt16 | 2.848 | 2 | 0.281 | 1.37 | 1.48 |
| Gd2–Pt22 | 2.855 | 2 | 0.287 | 1.37 | 1.48 |
| Gd1–Pt14 | 2.860 | 2 | 0.277 | 1.37 | 1.49 |
| Gd2–Pt2 | 2.860 | 1 | 0.288 | 1.37 | 1.49 |
| Gd1–Pt13 | 2.861 | 2 | 0.284 | 1.37 | 1.49 |
| Gd2–Pt20 | 2.868 | 2 | 0.282 | 1.38 | 1.49 |
| Gd1–Pt4 | 2.881 | 2 | 0.273 | 1.38 | 1.50 |
| Gd2–Pt18 | 2.881 | 1 | 0.277 | 1.35 | 1.53 |
| Gd1–Pt9 | 2.897 | 1 | 0.251 | 1.39 | 1.51 |
| Gd2–Pt19 | 2.913 | 2 | 0.247 | 1.40 | 1.51 |
| Gd1–Pt11 | 2.919 | 1 | 0.254 | 1.40 | 1.52 |
| Gd2–Pt17 | 2.984 | 1 | 0.219 | 1.43 | 1.55 |
| Gd1–Gd1 | 3.893 | 1 | 0.116 | 1.95 | 1.95 |
| Gd2–Gd2 | 3.893 | 1 | 0.114 | 1.95 | 1.95 |

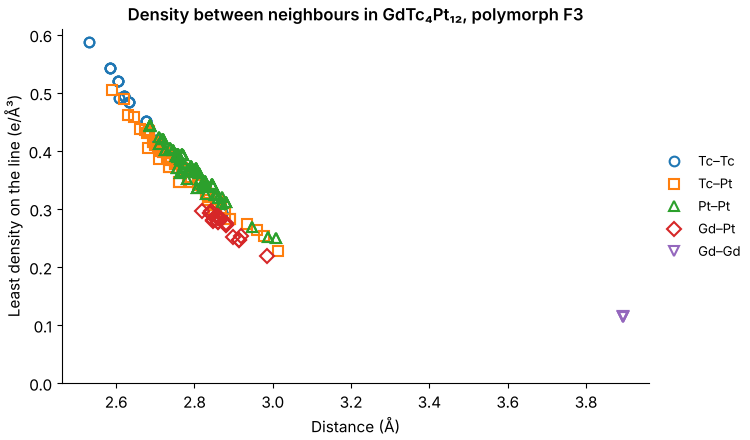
Ordering F3-8 (Pm). The least electron density on the straight line between each pair of neighbours, against their distance.

This is the density in e/Å³ along the densest contact of each pair of elements, against the share of the way from the first atom to the second.

| Share | Tc–Tc, 2.53 Å | Tc–Pt, 2.59 Å | Pt–Pt, 2.69 Å | Gd–Pt, 2.82 Å | Gd–Gd, 3.89 Å |
| --- | --- | --- | --- | --- | --- |
| 0.15 | 13.6 | 12.6 | 24 | 21.6 | 5.89 |
| 0.20 | 7.54 | 7.07 | 9.76 | 6.64 | 2.22 |
| 0.25 | 4.33 | 3.83 | 4.44 | 3.21 | 0.813 |
| 0.30 | 2.29 | 1.9 | 2.07 | 1.62 | 0.317 |
| 0.35 | 1.28 | 1 | 1.08 | 0.813 | 0.164 |
| 0.40 | 0.824 | 0.638 | 0.662 | 0.451 | 0.124 |
| 0.45 | 0.638 | 0.517 | 0.492 | 0.315 | 0.116 |
| 0.50 | 0.587 | 0.514 | 0.445 | 0.304 | 0.116 |
| 0.55 | 0.629 | 0.602 | 0.488 | 0.38 | 0.116 |
| 0.60 | 0.807 | 0.823 | 0.654 | 0.563 | 0.124 |
| 0.65 | 1.25 | 1.32 | 1.06 | 0.951 | 0.164 |
| 0.70 | 2.27 | 2.47 | 2.04 | 1.81 | 0.317 |
| 0.75 | 4.31 | 5.12 | 4.39 | 3.85 | 0.813 |
| 0.80 | 7.54 | 10.9 | 9.7 | 8.53 | 2.22 |
| 0.85 | 13.5 | 27.5 | 24 | 20.3 | 5.89 |

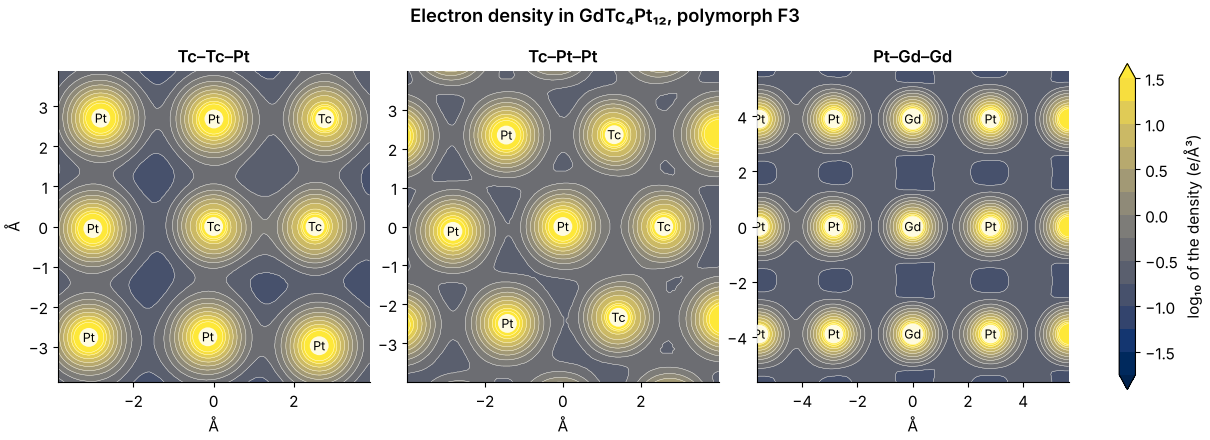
Ordering F3-8 (Pm). The density of all electrons in planes through Tc–Tc–Pt, Tc–Pt–Pt and Pt–Gd–Gd, with contours a quarter of a decade apart. Atoms within 0.35 Å of a plane are labelled.

The electron localisation function, ELF, is near 1 where electrons pair, 0.5 in a uniform gas, and near 0 between closed shells. It was found from the smooth valence orbitals, as the mean of the two spins', on a grid of 24×64×84 points, so it is only qualitative near a nucleus, and means nothing inside the cores. These are its values along the same lines.

| Share | Tc–Tc | Tc–Pt | Pt–Pt | Gd–Pt | Gd–Gd |
| --- | --- | --- | --- | --- | --- |
| 0.25 | 0.74 | 0.70 | 0.57 | 0.80 | 0.53 |
| 0.30 | 0.62 | 0.52 | 0.44 | 0.71 | 0.18 |
| 0.35 | 0.47 | 0.32 | 0.35 | 0.49 | 0.06 |
| 0.40 | 0.39 | 0.23 | 0.30 | 0.23 | 0.07 |
| 0.45 | 0.39 | 0.27 | 0.30 | 0.12 | 0.12 |
| 0.50 | 0.41 | 0.35 | 0.30 | 0.17 | 0.13 |
| 0.55 | 0.38 | 0.38 | 0.29 | 0.28 | 0.12 |
| 0.60 | 0.36 | 0.37 | 0.29 | 0.38 | 0.07 |
| 0.65 | 0.45 | 0.39 | 0.34 | 0.44 | 0.06 |
| 0.70 | 0.62 | 0.47 | 0.43 | 0.50 | 0.18 |
| 0.75 | 0.74 | 0.59 | 0.57 | 0.59 | 0.53 |

| Pair | Mean ELF where the density is least |
| --- | --- |
| Tc–Tc | 0.38 |
| Tc–Pt | 0.28 |
| Pt–Pt | 0.28 |
| Gd–Pt | 0.14 |
| Gd–Gd | 0.13 |

Its maxima above 0.6 that lie over 0.45 Å from every nucleus mark bonding pairs, lone pairs, or the closed outer shell of an anion or a cation. One this close to a heavy atom can lie inside its core. In a void with almost no density the function is unreliable. This is the highest beside each site.

| Nearest site | ELF | Fractional position | Distance (Å) | Next nearest | Its distance (Å) |
| --- | --- | --- | --- | --- | --- |
| Gd2 | 0.81 | 0.125 0.688 0.179 | 0.64 | Pt22 | 2.32 |
| Gd1 | 0.81 | 0.875 0.172 0.488 | 0.65 | Pt13 | 2.23 |
| Tc3 | 0.80 | 0.500 0.281 0.929 | 0.54 | Pt8 | 2.45 |
| Tc8 | 0.80 | 0.000 0.766 0.500 | 0.52 | Pt1 | 2.25 |
| Tc6 | 0.80 | 0.500 0.578 0.393 | 0.54 | Pt19 | 2.26 |
| Tc7 | 0.80 | 0.500 0.062 0.083 | 0.56 | Pt20 | 2.32 |
| Tc2 | 0.80 | 0.500 0.875 0.940 | 0.54 | Tc7 | 2.33 |
| Tc4 | 0.79 | 0.375 0.641 0.726 | 0.51 | Pt12 | 2.37 |
| Tc5 | 0.79 | 0.000 0.078 0.893 | 0.54 | Pt8 | 2.24 |
| Tc1 | 0.79 | 0.083 0.672 0.893 | 0.49 | Pt16 | 2.27 |

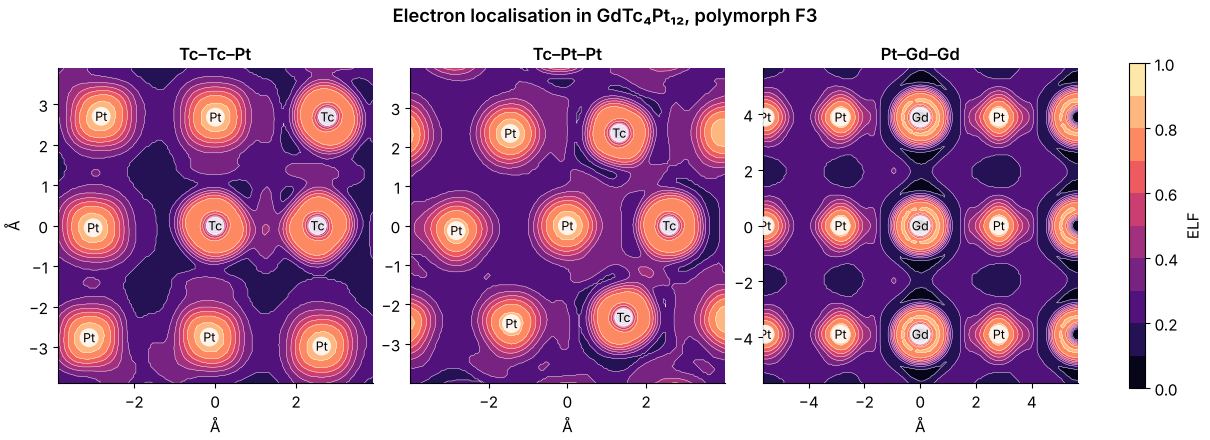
Ordering F3-8 (Pm). The electron localisation function of the valence electrons in planes through Tc–Tc–Pt, Tc–Pt–Pt and Pt–Gd–Gd. Atoms within 0.35 Å of a plane are labelled, and values inside their cores mean nothing. Any specks or ragged edges where the density is low are numerical noise.

VASP averages an electron's electrostatic energy in the smooth density over a small sphere round each nucleus. Between atoms of one element, a lower energy tends to bind the core electrons more tightly. It isn't a core level, which also feels exchange and correlation, and the true shape of the atom's own shells inside its sphere. So calculated core levels can split by more or less. These are VASP's values in eV, with the atoms in order of atomic number.

```
 average (electrostatic) potential at core
       1-100.4572       2-100.3373       3-100.4505       4-100.3857       5-100.3190
       6-100.6002       7-100.3230       8-100.6411       9 -79.4902      10 -79.6051
      11 -91.1104      12 -90.7683      13 -90.4954      14 -90.7008      15 -91.1623
      16 -91.1646      17 -91.3014      18 -90.9228      19 -91.0177      20 -91.1554
      21 -90.7776      22 -91.3462      23 -90.5269      24 -90.7490      25 -90.6446
      26 -90.8547      27 -91.2625      28 -91.1031      29 -91.0910      30 -90.5752
      31 -90.8133      32 -90.5991      33 -90.7105      34 -90.9548
```

| Site | Energy at the core (eV) | Below the element's mean (eV) | Madelung potential of the Bader charges (V) |
| --- | --- | --- | --- |
| Gd1 | -79.490 | -0.06 | -12.33 |
| Gd2 | -79.605 | +0.06 | -11.63 |
| Tc1 | -100.457 | +0.02 | -2.05 |
| Tc2 | -100.337 | -0.10 | +0.17 |
| Tc3 | -100.451 | +0.01 | -3.67 |
| Tc4 | -100.386 | -0.05 | -3.38 |
| Tc5 | -100.319 | -0.12 | -0.08 |
| Tc6 | -100.600 | +0.16 | -5.46 |
| Tc7 | -100.323 | -0.12 | -1.96 |
| Tc8 | -100.641 | +0.20 | -5.23 |
| Pt1 | -91.110 | +0.20 | +2.26 |
| Pt2 | -90.768 | -0.14 | +2.17 |
| Pt3 | -90.495 | -0.41 | +0.94 |
| Pt4 | -90.701 | -0.21 | +3.15 |
| Pt5 | -91.162 | +0.25 | +1.98 |
| Pt6 | -91.165 | +0.26 | +2.88 |
| Pt7 | -91.301 | +0.39 | +1.42 |
| Pt8 | -90.923 | +0.01 | +0.14 |
| Pt9 | -91.018 | +0.11 | +2.31 |
| Pt10 | -91.155 | +0.25 | +0.69 |
| Pt11 | -90.778 | -0.13 | -0.55 |
| Pt12 | -91.346 | +0.44 | +5.20 |
| Pt13 | -90.527 | -0.38 | +0.49 |
| Pt14 | -90.749 | -0.16 | +2.76 |
| Pt15 | -90.645 | -0.26 | +0.54 |
| Pt16 | -90.855 | -0.05 | +5.86 |
| Pt17 | -91.263 | +0.35 | +7.18 |
| Pt18 | -91.103 | +0.19 | +2.17 |
| Pt19 | -91.091 | +0.18 | +4.58 |
| Pt20 | -90.575 | -0.33 | +2.39 |
| Pt21 | -90.813 | -0.10 | +1.74 |
| Pt22 | -90.599 | -0.31 | +2.79 |
| Pt23 | -90.710 | -0.20 | -1.79 |
| Pt24 | -90.955 | +0.05 | -2.05 |

The Madelung potentials are Ewald sums over point charges at the other nuclei. A higher one binds electrons more tightly, but it leaves out the atom's own charge and the shapes of its neighbours, so it need not follow small shifts. Their energy, E = ½ Σ qV, is -1.09 eV per atom with the Bader charges.

### Means over the orderings

The weights are scaled to add to one: 0.615 and 0.385. The spread is the weighted standard deviation.

| Element | Bader charge (e) | Spread between orderings (e) | Volume (Å³) |
| --- | --- | --- | --- |
| Gd | +1.602 | 0.001 | 13.29 |
| Tc | +0.617 | 0.001 | 12.87 |
| Pt | -0.339 | 0.000 | 16.40 |

| Pair | Distance (Å) | Least density (e/Å³) | Orderings that have it |
| --- | --- | --- | --- |
| Tc–Tc | 2.649 | 0.476 | F3-1 (Pm) and F3-8 (Pm) |
| Pt–Pt | 2.794 | 0.366 | F3-1 (Pm) and F3-8 (Pm) |
| Tc–Pt | 2.770 | 0.366 | F3-1 (Pm) and F3-8 (Pm) |
| Gd–Pt | 2.869 | 0.276 | F3-1 (Pm) and F3-8 (Pm) |
| Gd–Gd | 3.897 | 0.117 | F3-1 (Pm) and F3-8 (Pm) |

## Thermal expansion and heat capacity of polymorph F3

The phonons here are calculated in the learned interatomic potential that was used for the structure search.

A harmonic crystal doesn't expand. A real one does because its frequencies change with strain, so that straining it can lower the phonons' free energy at the cost of some elastic energy. Two routes are taken. The first expands to first order about the static structure, which gives every direction. The second finds the least of the free energy over several volumes, which also gives the bulk modulus against temperature, but it keeps the static shape of the cell at each volume. Neither includes the change of frequency that the phonons' own amplitudes bring.

Polymorph F3 is an ensemble of orderings. The values are for ordering F3-1 (Pm, 34 atoms) and ordering F3-8 (Pm, 34 atoms), which stand for 61% and 38% of its weight at 300 K, each for itself and for any uncalculated orderings that are assigned to it. Its values are their averages with those weights, scaled to add up to one, at every temperature, and a spread is their weighted standard deviation. Each is a periodic ordering, so disorder within a crystal isn't included.

### Ordering F3-1

The ordering (Pm, 34 atoms) was taken from DFT and relaxed again in the learned potential, since phonons need a structure at rest in the forces that are used. Its volume went from 15.377 to 15.354 Å³ per atom, a change of −0.2%, and the furthest that an atom moved within the cell was 0.034 Å. The conventional cell is then a = 10.122, b = 3.906 and c = 14.035 Å, with α = 90.0°, β = 109.8° and γ = 90.0°.

The force constants come from moving each of the 34 atoms of the primitive cell by ±0.02 Å along three axes, in a supercell of 2686 atoms whose shortest repeat is 36.7 Å. On a mesh of 16×6×4 wave vectors, which avoids Γ, the frequencies reach 7.28 THz and average 4.15 THz. The lowest is 0.29 THz, so none is imaginary.

The mesh's modes are spread as follows, per atom of the crystal. Each mode is divided among the elements by their shares of its kinetic energy.

| Frequency (THz) | All | Tc | Gd | Pt |
| --- | --- | --- | --- | --- |
| 0.24 to 0.49 | 0.0012 | 0.0002 | 0.0001 | 0.0010 |
| 0.49 to 0.73 | 0.0037 | 0.0005 | 0.0002 | 0.0030 |
| 0.73 to 0.97 | 0.0043 | 0.0005 | 0.0002 | 0.0035 |
| 0.97 to 1.21 | 0.0126 | 0.0015 | 0.0007 | 0.0104 |
| 1.21 to 1.46 | 0.0159 | 0.0016 | 0.0009 | 0.0134 |
| 1.46 to 1.70 | 0.0286 | 0.0026 | 0.0016 | 0.0244 |
| 1.70 to 1.94 | 0.0473 | 0.0032 | 0.0028 | 0.0413 |
| 1.94 to 2.18 | 0.0789 | 0.0039 | 0.0051 | 0.0699 |
| 2.18 to 2.43 | 0.1019 | 0.0050 | 0.0044 | 0.0925 |
| 2.43 to 2.67 | 0.1521 | 0.0069 | 0.0055 | 0.1397 |
| 2.67 to 2.91 | 0.1774 | 0.0086 | 0.0067 | 0.1620 |
| 2.91 to 3.16 | 0.1981 | 0.0101 | 0.0065 | 0.1815 |
| 3.16 to 3.40 | 0.1847 | 0.0098 | 0.0055 | 0.1695 |
| 3.40 to 3.64 | 0.2022 | 0.0118 | 0.0059 | 0.1845 |
| 3.64 to 3.88 | 0.1717 | 0.0124 | 0.0057 | 0.1536 |
| 3.88 to 4.13 | 0.1638 | 0.0166 | 0.0058 | 0.1413 |
| 4.13 to 4.37 | 0.1497 | 0.0221 | 0.0065 | 0.1211 |
| 4.37 to 4.61 | 0.1524 | 0.0261 | 0.0055 | 0.1208 |
| 4.61 to 4.86 | 0.1589 | 0.0394 | 0.0065 | 0.1130 |
| 4.86 to 5.10 | 0.1687 | 0.0454 | 0.0091 | 0.1141 |
| 5.10 to 5.34 | 0.1512 | 0.0501 | 0.0210 | 0.0801 |
| 5.34 to 5.58 | 0.1638 | 0.0434 | 0.0484 | 0.0719 |
| 5.58 to 5.83 | 0.1281 | 0.0701 | 0.0187 | 0.0393 |
| 5.83 to 6.07 | 0.0895 | 0.0670 | 0.0025 | 0.0200 |
| 6.07 to 6.31 | 0.0692 | 0.0563 | 0.0004 | 0.0125 |
| 6.31 to 6.55 | 0.1066 | 0.0897 | 0.0003 | 0.0166 |
| 6.55 to 6.80 | 0.0294 | 0.0243 | 0.0000 | 0.0051 |
| 6.80 to 7.04 | 0.0588 | 0.0517 | 0.0000 | 0.0071 |
| 7.04 to 7.28 | 0.0294 | 0.0249 | 0.0000 | 0.0045 |

#### Heat capacity and entropy

With x = hν/kT, a mode adds k·x²eˣ/(eˣ − 1)² to the heat capacity, k[x/(eˣ − 1) − ln(1 − e⁻ˣ)] to the entropy, and hν/2 + kT ln(1 − e⁻ˣ) to the free energy. These are averaged over the mesh, and given per atom. The mean square frequency is 19.16 THz², which corresponds to a Debye temperature of (h/k)·√(5⟨ν²⟩/3) = 271 K.

| T (K) | Free energy (meV) | Energy (meV) | Entropy (k) | Cv (k) | Cv (J/(g K)) |
| --- | --- | --- | --- | --- | --- |
| 0 | 25.77 | 25.77 | 0.0000 | 0.0000 | 0.0000 |
| 30 | 25.70 | 26.01 | 0.1203 | 0.3696 | 0.0181 |
| 40 | 25.53 | 26.47 | 0.2725 | 0.7106 | 0.0348 |
| 50 | 25.22 | 27.24 | 0.4685 | 1.0551 | 0.0516 |
| 75 | 23.61 | 30.30 | 1.0353 | 1.7377 | 0.0850 |
| 100 | 20.76 | 34.53 | 1.5978 | 2.1573 | 0.1055 |
| 125 | 16.76 | 39.47 | 2.1086 | 2.4102 | 0.1179 |
| 150 | 11.72 | 44.85 | 2.5631 | 2.5686 | 0.1256 |
| 200 | −1.04 | 56.34 | 3.3292 | 2.7438 | 0.1342 |
| 250 | −16.77 | 68.37 | 3.9520 | 2.8317 | 0.1385 |
| 300 | −34.95 | 80.69 | 4.4730 | 2.8815 | 0.1409 |
| 350 | −55.21 | 93.18 | 4.9197 | 2.9121 | 0.1424 |
| 400 | −77.26 | 105.77 | 5.3100 | 2.9323 | 0.1434 |
| 450 | −100.90 | 118.44 | 5.6562 | 2.9463 | 0.1441 |
| 500 | −125.95 | 131.15 | 5.9672 | 2.9564 | 0.1446 |
| 600 | −179.77 | 156.69 | 6.5075 | 2.9696 | 0.1452 |
| 700 | −237.87 | 182.32 | 6.9659 | 2.9776 | 0.1456 |
| 800 | −299.65 | 208.00 | 7.3639 | 2.9828 | 0.1459 |
| 900 | −364.65 | 233.72 | 7.7154 | 2.9864 | 0.1461 |
| 1000 | −432.52 | 259.47 | 8.0302 | 2.9890 | 0.1462 |

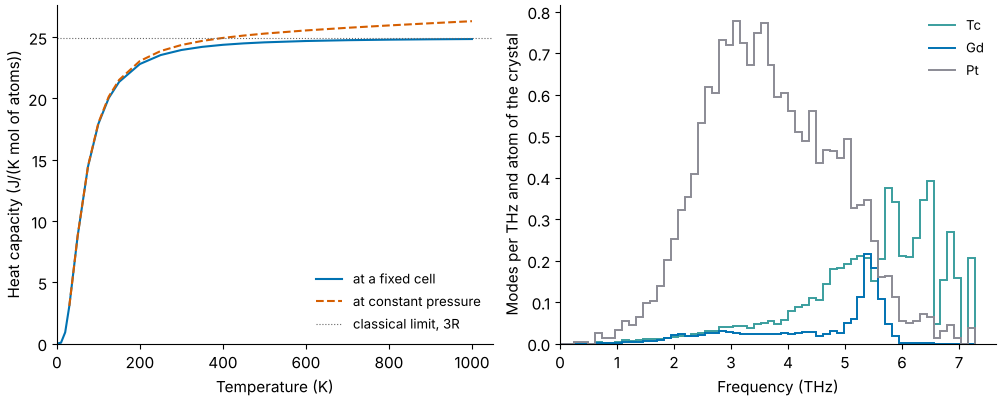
The lattice's heat capacity in ordering F3-1 (left), and the density of the phonons from which it comes, divided among the elements by their shares of each mode's kinetic energy (right).

#### Stiffness

The cell was strained by ±0.6% in each of the six Voigt directions, with shears as engineering strains, and its atoms were relaxed each time. x, y and z are the Cartesian axes in which the conventional cell's unit vectors are a = (−1.000, 0.000, 0.000), b = (0.000, 1.000, 0.000), c = (0.339, 0.000, −0.941). Stresses are in GPa, and positive in tension.

| Strain | xx | yy | zz | yz | xz | xy | Energy (meV/atom) | Largest shift (Å) |
| --- | --- | --- | --- | --- | --- | --- | --- | --- |
| +xx | 2.046 | 1.161 | 1.052 | 0.000 | −0.026 | 0.000 | 0.595 | 0.006 |
| −xx | −2.154 | −1.216 | −1.103 | 0.000 | 0.047 | 0.000 | 0.616 | 0.005 |
| +yy | 1.161 | 2.176 | 1.164 | 0.000 | −0.007 | 0.000 | 0.631 | 0.003 |
| −yy | −1.217 | −2.263 | −1.221 | 0.000 | 0.006 | 0.000 | 0.648 | 0.003 |
| +zz | 1.052 | 1.165 | 2.100 | 0.000 | 0.085 | 0.000 | 0.610 | 0.008 |
| −zz | −1.104 | −1.221 | −2.204 | 0.000 | −0.111 | 0.000 | 0.630 | 0.007 |
| +yz | 0.000 | −0.019 | −0.019 | 0.823 | 0.004 | −0.005 | 0.238 | 0.008 |
| −yz | 0.000 | −0.019 | −0.019 | −0.823 | 0.004 | 0.005 | 0.238 | 0.008 |
| +xz | −0.052 | −0.007 | 0.080 | 0.000 | 0.674 | 0.000 | 0.195 | 0.006 |
| −xz | 0.020 | 0.006 | −0.116 | 0.000 | −0.674 | 0.000 | 0.195 | 0.006 |
| +xy | −0.018 | −0.019 | 0.001 | −0.005 | −0.003 | 0.850 | 0.246 | 0.006 |
| −xy | −0.018 | −0.019 | 0.001 | 0.005 | −0.003 | −0.850 | 0.246 | 0.006 |

Each column of the stiffness is the difference between two such stresses over 0.012. So C₁₁ = (2.046 − (−2.154))/0.012 = 349.9 GPa. Making the matrix symmetric and giving it the relaxed structure's symmetry changes no entry by more than 0.1 GPa.

| C (GPa) | xx | yy | zz | yz | xz | xy |
| --- | --- | --- | --- | --- | --- | --- |
| xx | 349.9 | 198.1 | 179.6 | 0.0 | −6.0 | 0.0 |
| yy | 198.1 | 369.9 | 198.8 | 0.0 | −1.1 | 0.0 |
| zz | 179.6 | 198.8 | 358.6 | 0.0 | 16.3 | 0.0 |
| yz | 0.0 | 0.0 | 0.0 | 137.2 | 0.0 | −0.9 |
| xz | −6.0 | −1.1 | 16.3 | 0.0 | 112.4 | 0.0 |
| xy | 0.0 | 0.0 | 0.0 | −0.9 | 0.0 | 141.6 |

Its least eigenvalue is 108.2 GPa, so it resists every strain. Its inverse is the compliance S, and one over the sum of S's upper left nine entries is the static bulk modulus under even pressure, 247.3 GPa.

#### Grüneisen parameters

The force constants were calculated again in each of the twelve strained cells. A mode with eigenvector e and angular frequency ω then has γᵢ = −⟨e|∂D/∂εᵢ|e⟩/(2ω²) = −∂ln ω/∂εᵢ, where D is the dynamical matrix, and its volume parameter is the mean of γ along x, y and z. The optical modes at Γ are these. Each tensor is given the relaxed structure's symmetry, since a supercell can have less. Modes within 0.005 THz share their mean.

| Mode | THz | Mostly | γ xx | γ yy | γ zz | γ volume |
| --- | --- | --- | --- | --- | --- | --- |
| 4 | 1.64 | Pt 81% | 4.20 | 0.26 | 4.23 | 2.89 |
| 5 | 1.73 | Pt 83% | 0.28 | 4.35 | 4.40 | 3.01 |
| 6 | 1.77 | Pt 88% | 4.27 | 0.18 | 3.37 | 2.61 |
| 7 | 2.05 | Pt 89% | 0.11 | 3.40 | 3.04 | 2.18 |
| 8 | 2.08 | Pt 87% | 2.65 | 2.00 | 2.90 | 2.52 |
| 9 | 2.11 | Pt 91% | 1.93 | 2.33 | 2.57 | 2.28 |
| 10 | 2.20 | Pt 93% | 4.20 | 1.09 | 3.02 | 2.77 |
| 11 | 2.29 | Pt 82% | 3.59 | 0.66 | 3.81 | 2.69 |
| 12 | 2.43 | Pt 95% | 3.87 | 4.16 | 0.39 | 2.80 |
| 13 | 2.49 | Pt 83% | 3.55 | 4.06 | 0.76 | 2.79 |
| 14 | 2.57 | Pt 90% | 3.30 | 2.63 | 2.34 | 2.76 |
| 15 | 2.60 | Pt 94% | 2.67 | 3.81 | 1.18 | 2.55 |
| 16 | 2.66 | Pt 94% | 3.55 | 2.12 | 2.63 | 2.77 |
| 17 | 2.69 | Pt 92% | 2.78 | 3.60 | 1.06 | 2.48 |
| 18 | 2.75 | Pt 92% | 3.12 | 2.11 | 2.70 | 2.64 |
| 19 | 2.79 | Pt 90% | 2.44 | 2.10 | 4.11 | 2.89 |
| 20 | 2.82 | Pt 93% | 2.98 | 1.87 | 3.75 | 2.86 |
| 21 | 2.86 | Pt 94% | 3.35 | 1.62 | 3.17 | 2.71 |
| 22 | 2.93 | Pt 93% | 3.46 | 1.31 | 2.71 | 2.49 |
| 23 | 3.00 | Pt 96% | 1.08 | 4.06 | 3.33 | 2.83 |
| 24 | 3.03 | Pt 92% | 2.52 | 1.83 | 3.71 | 2.69 |
| 25 | 3.11 | Pt 94% | 3.09 | 1.94 | 3.68 | 2.90 |
| 26 | 3.15 | Pt 90% | 2.54 | 3.82 | 1.59 | 2.65 |
| 27 | 3.17 | Pt 94% | 2.75 | 2.57 | 2.11 | 2.47 |
| 28 | 3.20 | Pt 93% | 2.38 | 2.06 | 2.55 | 2.33 |
| 29 | 3.25 | Pt 92% | 1.70 | 3.89 | 2.80 | 2.80 |
| 30 | 3.26 | Pt 93% | 2.61 | 1.56 | 3.30 | 2.49 |
| 31 | 3.33 | Pt 89% | 2.31 | 2.10 | 2.98 | 2.46 |
| 32 | 3.35 | Pt 92% | 1.71 | 4.00 | 2.18 | 2.63 |
| 33 | 3.35 | Pt 94% | 2.43 | 2.67 | 2.71 | 2.60 |
| 34 | 3.41 | Pt 75% | 1.18 | 4.39 | 2.51 | 2.69 |
| 35 | 3.42 | Pt 93% | 2.85 | 1.79 | 2.88 | 2.50 |
| 36 | 3.49 | Pt 94% | 3.14 | 1.80 | 2.11 | 2.35 |
| 37 | 3.51 | Pt 93% | 1.81 | 3.48 | 2.05 | 2.45 |
| 38 | 3.55 | Pt 92% | 2.73 | 2.26 | 2.24 | 2.41 |
| 39 | 3.58 | Pt 96% | 2.22 | 2.25 | 3.00 | 2.49 |
| 40 | 3.62 | Pt 87% | 3.01 | 2.49 | 1.64 | 2.38 |
| 41 | 3.68 | Pt 93% | 2.63 | 2.88 | 2.25 | 2.58 |
| 42 | 3.68 | Pt 81% | 2.63 | 2.88 | 2.25 | 2.58 |
| 43 | 3.78 | Pt 95% | 3.53 | 2.40 | 1.74 | 2.55 |
| 44 | 3.79 | Pt 77% | 2.95 | 4.09 | 0.79 | 2.61 |
| 45 | 3.83 | Pt 95% | 2.49 | 2.00 | 2.60 | 2.36 |
| 46 | 3.87 | Pt 96% | 2.63 | 1.82 | 2.40 | 2.28 |
| 47 | 3.94 | Pt 77% | 1.34 | 3.58 | 2.44 | 2.45 |
| 48 | 3.97 | Pt 91% | 2.65 | 1.89 | 2.57 | 2.37 |
| 49 | 4.01 | Pt 94% | 2.70 | 3.61 | 1.15 | 2.49 |
| 50 | 4.04 | Pt 85% | 2.17 | 1.76 | 2.84 | 2.26 |
| 51 | 4.08 | Pt 94% | 2.15 | 2.09 | 2.82 | 2.35 |
| 52 | 4.13 | Pt 73% | 1.28 | 3.84 | 2.53 | 2.55 |
| 53 | 4.15 | Pt 88% | 2.35 | 2.16 | 2.57 | 2.36 |
| 54 | 4.26 | Pt 92% | 2.53 | 2.49 | 2.15 | 2.39 |
| 55 | 4.27 | Pt 88% | 2.27 | 3.72 | 1.33 | 2.44 |
| 56 | 4.30 | Pt 74% | 2.01 | 2.58 | 2.22 | 2.27 |
| 57 | 4.30 | Pt 80% | 2.01 | 2.58 | 2.22 | 2.27 |
| 58 | 4.39 | Pt 88% | 2.49 | 2.07 | 2.62 | 2.40 |
| 59 | 4.42 | Pt 88% | 2.39 | 3.30 | 1.80 | 2.50 |
| 60 | 4.43 | Pt 80% | 2.28 | 1.92 | 2.64 | 2.28 |
| 61 | 4.45 | Pt 78% | 1.75 | 3.66 | 1.97 | 2.46 |
| 62 | 4.47 | Pt 91% | 2.43 | 1.84 | 2.28 | 2.18 |
| 63 | 4.51 | Pt 80% | 1.87 | 2.28 | 2.50 | 2.22 |
| 64 | 4.62 | Pt 69% | 1.92 | 2.20 | 2.45 | 2.19 |
| 65 | 4.66 | Pt 71% | 2.05 | 2.79 | 2.13 | 2.32 |
| 66 | 4.66 | Pt 67% | 2.05 | 2.79 | 2.13 | 2.32 |
| 67 | 4.73 | Pt 69% | 2.54 | 2.36 | 2.38 | 2.43 |
| 68 | 4.79 | Pt 87% | 1.58 | 3.35 | 2.34 | 2.42 |
| 69 | 4.80 | Pt 70% | 2.70 | 2.28 | 1.86 | 2.28 |
| 70 | 4.90 | Pt 50% | 2.14 | 2.16 | 2.76 | 2.35 |
| 71 | 4.91 | Pt 67% | 1.85 | 3.28 | 2.01 | 2.38 |
| 72 | 4.93 | Pt 86% | 2.50 | 2.20 | 2.26 | 2.32 |
| 73 | 4.94 | Tc 47% | 1.45 | 3.66 | 2.01 | 2.37 |
| 74 | 4.99 | Pt 71% | 2.24 | 2.24 | 2.16 | 2.21 |
| 75 | 5.05 | Pt 82% | 2.65 | 2.42 | 1.82 | 2.30 |
| 76 | 5.09 | Pt 53% | 2.10 | 3.19 | 1.93 | 2.41 |
| 77 | 5.18 | Pt 41% | 1.59 | 3.43 | 2.08 | 2.36 |
| 78 | 5.20 | Pt 75% | 2.03 | 1.82 | 2.66 | 2.17 |
| 79 | 5.23 | Tc 54% | 1.09 | 3.63 | 2.24 | 2.32 |
| 80 | 5.25 | Pt 60% | 2.17 | 1.71 | 2.29 | 2.06 |
| 81 | 5.37 | Gd 55% | 2.25 | 1.95 | 2.44 | 2.21 |
| 82 | 5.44 | Pt 56% | 1.65 | 3.61 | 1.92 | 2.39 |
| 83 | 5.48 | Pt 55% | 2.64 | 1.91 | 2.16 | 2.24 |
| 84 | 5.49 | Tc 85% | 1.59 | 3.86 | 0.97 | 2.14 |
| 85 | 5.52 | Pt 49% | 2.80 | 1.82 | 2.18 | 2.27 |
| 86 | 5.63 | Tc 45% | 2.06 | 1.90 | 2.54 | 2.17 |
| 87 | 5.72 | Tc 71% | 1.91 | 1.59 | 2.54 | 2.01 |
| 88 | 5.74 | Tc 49% | 2.10 | 1.38 | 2.70 | 2.06 |
| 89 | 5.76 | Tc 70% | 1.76 | 3.57 | 1.00 | 2.11 |
| 90 | 5.81 | Tc 56% | 2.48 | 1.62 | 2.15 | 2.09 |
| 91 | 5.94 | Tc 85% | 1.42 | 2.37 | 1.98 | 1.92 |
| 92 | 5.94 | Tc 87% | 1.42 | 2.37 | 1.98 | 1.92 |
| 93 | 6.10 | Tc 79% | 2.19 | 1.69 | 2.05 | 1.97 |
| 94 | 6.22 | Tc 79% | 2.06 | 1.38 | 1.91 | 1.78 |
| 95 | 6.25 | Tc 87% | 1.82 | 1.30 | 1.93 | 1.68 |
| 96 | 6.35 | Tc 92% | 1.26 | 2.65 | 1.58 | 1.83 |
| 97 | 6.35 | Tc 87% | 1.26 | 2.65 | 1.58 | 1.83 |
| 98 | 6.51 | Tc 84% | 2.11 | 1.19 | 1.56 | 1.62 |
| 99 | 6.74 | Tc 87% | 1.81 | 1.61 | 1.60 | 1.67 |
| 100 | 6.82 | Tc 91% | 1.63 | 1.52 | 1.47 | 1.54 |
| 101 | 6.92 | Tc 87% | 1.36 | 1.55 | 1.76 | 1.56 |
| 102 | 7.28 | Tc 87% | 1.41 | 1.53 | 1.63 | 1.52 |

Over the whole mesh, with the branches numbered by frequency at each wave vector:

| Branch | Range (THz) | Mean γ | Its standard deviation | Heat capacity at 300 K (k) | Mostly |
| --- | --- | --- | --- | --- | --- |
| 1 | 0.29 to 2.02 | 2.57 | 0.44 | 0.995 | Pt 84% |
| 2 | 0.31 to 2.13 | 2.59 | 0.29 | 0.994 | Pt 86% |
| 3 | 0.63 to 2.16 | 2.59 | 0.28 | 0.994 | Pt 87% |
| 4 | 1.17 to 2.28 | 2.66 | 0.27 | 0.993 | Pt 89% |
| 5 | 1.32 to 2.31 | 2.68 | 0.26 | 0.992 | Pt 90% |
| 6 | 1.51 to 2.36 | 2.64 | 0.21 | 0.991 | Pt 90% |
| 7 | 1.76 to 2.42 | 2.58 | 0.20 | 0.990 | Pt 90% |
| 8 | 1.86 to 2.50 | 2.58 | 0.14 | 0.990 | Pt 90% |
| 9 | 1.91 to 2.52 | 2.61 | 0.16 | 0.989 | Pt 90% |
| 10 | 2.00 to 2.55 | 2.61 | 0.15 | 0.988 | Pt 91% |
| 11 | 2.08 to 2.59 | 2.60 | 0.13 | 0.988 | Pt 90% |
| 12 | 2.28 to 2.63 | 2.60 | 0.14 | 0.987 | Pt 92% |
| 13 | 2.37 to 2.65 | 2.68 | 0.13 | 0.986 | Pt 91% |
| 14 | 2.44 to 2.68 | 2.65 | 0.17 | 0.986 | Pt 92% |
| 15 | 2.49 to 2.73 | 2.61 | 0.14 | 0.985 | Pt 91% |
| 16 | 2.57 to 2.76 | 2.59 | 0.15 | 0.985 | Pt 92% |
| 17 | 2.61 to 2.81 | 2.58 | 0.15 | 0.984 | Pt 91% |
| 18 | 2.66 to 2.84 | 2.58 | 0.13 | 0.984 | Pt 91% |
| 19 | 2.72 to 2.87 | 2.57 | 0.15 | 0.983 | Pt 91% |
| 20 | 2.76 to 2.90 | 2.59 | 0.16 | 0.983 | Pt 91% |
| 21 | 2.79 to 2.95 | 2.55 | 0.15 | 0.982 | Pt 92% |
| 22 | 2.85 to 2.98 | 2.55 | 0.18 | 0.982 | Pt 91% |
| 23 | 2.90 to 3.00 | 2.56 | 0.16 | 0.982 | Pt 91% |
| 24 | 2.95 to 3.05 | 2.55 | 0.17 | 0.981 | Pt 91% |
| 25 | 2.98 to 3.10 | 2.53 | 0.15 | 0.981 | Pt 91% |
| 26 | 3.01 to 3.15 | 2.50 | 0.15 | 0.980 | Pt 92% |
| 27 | 3.07 to 3.17 | 2.47 | 0.15 | 0.980 | Pt 92% |
| 28 | 3.08 to 3.22 | 2.46 | 0.14 | 0.979 | Pt 92% |
| 29 | 3.10 to 3.25 | 2.45 | 0.14 | 0.979 | Pt 93% |
| 30 | 3.15 to 3.28 | 2.43 | 0.14 | 0.978 | Pt 92% |
| 31 | 3.19 to 3.32 | 2.41 | 0.12 | 0.978 | Pt 92% |
| 32 | 3.21 to 3.36 | 2.41 | 0.12 | 0.977 | Pt 92% |
| 33 | 3.25 to 3.42 | 2.38 | 0.11 | 0.977 | Pt 92% |
| 34 | 3.28 to 3.46 | 2.38 | 0.13 | 0.976 | Pt 91% |
| 35 | 3.32 to 3.48 | 2.36 | 0.13 | 0.976 | Pt 91% |
| 36 | 3.36 to 3.53 | 2.34 | 0.12 | 0.975 | Pt 91% |
| 37 | 3.41 to 3.56 | 2.33 | 0.13 | 0.975 | Pt 92% |
| 38 | 3.43 to 3.60 | 2.35 | 0.13 | 0.974 | Pt 91% |
| 39 | 3.46 to 3.63 | 2.34 | 0.12 | 0.974 | Pt 91% |
| 40 | 3.49 to 3.69 | 2.33 | 0.11 | 0.973 | Pt 92% |
| 41 | 3.53 to 3.73 | 2.33 | 0.11 | 0.973 | Pt 91% |
| 42 | 3.54 to 3.76 | 2.35 | 0.11 | 0.972 | Pt 91% |
| 43 | 3.61 to 3.82 | 2.34 | 0.12 | 0.971 | Pt 90% |
| 44 | 3.66 to 3.84 | 2.34 | 0.12 | 0.971 | Pt 89% |
| 45 | 3.70 to 3.86 | 2.35 | 0.11 | 0.970 | Pt 89% |
| 46 | 3.74 to 3.89 | 2.33 | 0.09 | 0.969 | Pt 89% |
| 47 | 3.76 to 3.93 | 2.34 | 0.09 | 0.969 | Pt 89% |
| 48 | 3.82 to 3.99 | 2.34 | 0.10 | 0.968 | Pt 89% |
| 49 | 3.87 to 4.04 | 2.33 | 0.08 | 0.967 | Pt 88% |
| 50 | 3.91 to 4.07 | 2.32 | 0.08 | 0.967 | Pt 88% |
| 51 | 3.94 to 4.11 | 2.32 | 0.07 | 0.966 | Pt 86% |
| 52 | 3.98 to 4.14 | 2.35 | 0.08 | 0.965 | Pt 84% |
| 53 | 4.03 to 4.19 | 2.33 | 0.07 | 0.964 | Pt 84% |
| 54 | 4.08 to 4.24 | 2.31 | 0.09 | 0.964 | Pt 82% |
| 55 | 4.12 to 4.27 | 2.31 | 0.08 | 0.963 | Pt 80% |
| 56 | 4.15 to 4.33 | 2.30 | 0.08 | 0.962 | Pt 81% |
| 57 | 4.19 to 4.36 | 2.30 | 0.06 | 0.961 | Pt 80% |
| 58 | 4.28 to 4.40 | 2.26 | 0.08 | 0.960 | Pt 79% |
| 59 | 4.37 to 4.43 | 2.29 | 0.05 | 0.960 | Pt 80% |
| 60 | 4.40 to 4.49 | 2.26 | 0.06 | 0.959 | Pt 79% |
| 61 | 4.44 to 4.53 | 2.26 | 0.07 | 0.958 | Pt 78% |
| 62 | 4.47 to 4.63 | 2.26 | 0.06 | 0.957 | Pt 80% |
| 63 | 4.51 to 4.66 | 2.25 | 0.06 | 0.956 | Pt 77% |
| 64 | 4.60 to 4.72 | 2.27 | 0.06 | 0.955 | Pt 77% |
| 65 | 4.64 to 4.75 | 2.25 | 0.07 | 0.954 | Pt 70% |
| 66 | 4.68 to 4.81 | 2.30 | 0.06 | 0.953 | Pt 71% |
| 67 | 4.73 to 4.86 | 2.30 | 0.07 | 0.953 | Pt 69% |
| 68 | 4.77 to 4.90 | 2.31 | 0.04 | 0.952 | Pt 70% |
| 69 | 4.79 to 4.95 | 2.31 | 0.04 | 0.951 | Pt 72% |
| 70 | 4.84 to 5.03 | 2.32 | 0.07 | 0.950 | Pt 65% |
| 71 | 4.87 to 5.06 | 2.31 | 0.07 | 0.949 | Pt 62% |
| 72 | 4.92 to 5.09 | 2.34 | 0.06 | 0.948 | Pt 68% |
| 73 | 4.95 to 5.14 | 2.35 | 0.05 | 0.948 | Pt 68% |
| 74 | 4.98 to 5.17 | 2.36 | 0.06 | 0.947 | Pt 65% |
| 75 | 5.02 to 5.19 | 2.33 | 0.05 | 0.946 | Pt 59% |
| 76 | 5.04 to 5.24 | 2.32 | 0.05 | 0.945 | Pt 58% |
| 77 | 5.15 to 5.28 | 2.25 | 0.05 | 0.944 | Pt 54% |
| 78 | 5.18 to 5.34 | 2.27 | 0.08 | 0.943 | Pt 49% |
| 79 | 5.23 to 5.39 | 2.28 | 0.08 | 0.942 | Pt 53% |
| 80 | 5.26 to 5.41 | 2.27 | 0.07 | 0.941 | Pt 49% |
| 81 | 5.33 to 5.43 | 2.29 | 0.05 | 0.940 | Pt 43% |
| 82 | 5.37 to 5.49 | 2.30 | 0.07 | 0.939 | Pt 44% |
| 83 | 5.39 to 5.57 | 2.27 | 0.05 | 0.938 | Pt 41% |
| 84 | 5.44 to 5.58 | 2.24 | 0.06 | 0.938 | Tc 38% |
| 85 | 5.52 to 5.63 | 2.24 | 0.04 | 0.936 | Pt 43% |
| 86 | 5.60 to 5.67 | 2.21 | 0.06 | 0.935 | Tc 42% |
| 87 | 5.66 to 5.73 | 2.20 | 0.08 | 0.934 | Tc 45% |
| 88 | 5.72 to 5.82 | 2.14 | 0.08 | 0.932 | Tc 64% |
| 89 | 5.76 to 5.84 | 2.13 | 0.07 | 0.931 | Tc 68% |
| 90 | 5.77 to 5.93 | 2.10 | 0.07 | 0.930 | Tc 70% |
| 91 | 5.85 to 5.95 | 1.99 | 0.04 | 0.929 | Tc 76% |
| 92 | 5.96 to 6.05 | 2.01 | 0.06 | 0.926 | Tc 79% |
| 93 | 6.07 to 6.20 | 2.02 | 0.06 | 0.923 | Tc 81% |
| 94 | 6.17 to 6.24 | 1.94 | 0.10 | 0.922 | Tc 80% |
| 95 | 6.25 to 6.35 | 1.85 | 0.11 | 0.919 | Tc 79% |
| 96 | 6.34 to 6.46 | 1.78 | 0.06 | 0.917 | Tc 86% |
| 97 | 6.35 to 6.50 | 1.78 | 0.07 | 0.916 | Tc 88% |
| 98 | 6.51 to 6.54 | 1.75 | 0.10 | 0.914 | Tc 84% |
| 99 | 6.65 to 6.77 | 1.82 | 0.09 | 0.909 | Tc 83% |
| 100 | 6.81 to 6.87 | 1.60 | 0.07 | 0.906 | Tc 85% |
| 101 | 6.88 to 7.03 | 1.61 | 0.04 | 0.903 | Tc 90% |
| 102 | 7.21 to 7.28 | 1.55 | 0.04 | 0.895 | Tc 85% |

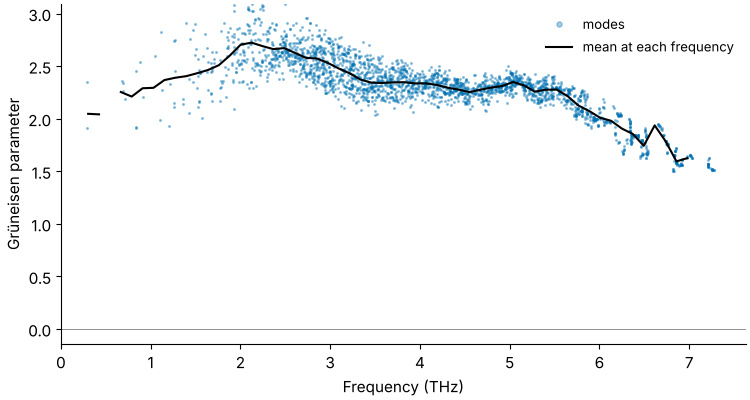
The volume Grüneisen parameters of 2,500 modes of ordering F3-1 picked at random from the mesh, of which 7 lie outside the plot. A positive one softens as the crystal swells. Modes with a negative one hold 0.0% of the heat capacity at 300 K.

#### Expansion to first order

Warming at a fixed cell builds up a thermal pressure, positive in compression, whose slope with temperature is Σ c·γᵢ/V over the modes, where c is a mode's heat capacity. Letting the cell yield turns that into α = S·Σ c·γ/V. At 300 K, Cv = 2.8815 k per atom and V = 15.354 Å³ per atom, so Cv/V = 2.5911 MPa/K.

| Direction | γ, weighted by heat capacity | Thermal pressure's slope (MPa/K) | α (10⁻⁶/K) |
| --- | --- | --- | --- |
| xx | 2.286 | 5.924 | 8.20 |
| yy | 2.435 | 6.310 | 8.66 |
| zz | 2.265 | 5.869 | 7.46 |
| yz | 0.000 | 0.000 | 0.00 |
| xz | 0.026 | 0.067 | 0.04 |
| xy | 0.000 | 0.000 | 0.00 |

The first three add up to a volume coefficient of 24.3×10⁻⁶/K, and the shears are engineering strains. The tensor's principal values are 7.5, 8.2, 8.7×10⁻⁶/K. Zero-point motion alone swells the static cell by 0.24% in volume. The heat capacity at constant pressure adds T·V·α·C·α, which is 0.0490 k per atom at 300 K.

| T (K) | γ = αBV/Cv | α along a (10⁻⁶/K) | along b | along c | α volume | Volume over the static one (%) | Cp (J/(K mol of atoms)) |
| --- | --- | --- | --- | --- | --- | --- | --- |
| 30 | 2.517 | 1.51 | 0.70 | 1.30 | 3.38 | 0.246 | 3.074 |
| 40 | 2.474 | 2.63 | 1.63 | 2.30 | 6.39 | 0.251 | 5.912 |
| 50 | 2.439 | 3.64 | 2.68 | 3.21 | 9.36 | 0.259 | 8.782 |
| 75 | 2.386 | 5.47 | 4.87 | 4.89 | 15.07 | 0.290 | 14.487 |
| 100 | 2.359 | 6.50 | 6.25 | 5.88 | 18.51 | 0.332 | 18.015 |
| 125 | 2.345 | 7.11 | 7.09 | 6.46 | 20.55 | 0.381 | 20.161 |
| 150 | 2.336 | 7.48 | 7.62 | 6.82 | 21.82 | 0.435 | 21.521 |
| 200 | 2.327 | 7.88 | 8.20 | 7.22 | 23.22 | 0.548 | 23.061 |
| 250 | 2.323 | 8.08 | 8.49 | 7.42 | 23.92 | 0.666 | 23.873 |
| 300 | 2.321 | 8.20 | 8.66 | 7.53 | 24.32 | 0.786 | 24.365 |
| 350 | 2.319 | 8.27 | 8.76 | 7.60 | 24.56 | 0.909 | 24.698 |
| 400 | 2.318 | 8.31 | 8.83 | 7.65 | 24.72 | 1.032 | 24.943 |
| 450 | 2.317 | 8.34 | 8.87 | 7.68 | 24.83 | 1.156 | 25.135 |
| 500 | 2.317 | 8.37 | 8.91 | 7.70 | 24.91 | 1.280 | 25.294 |
| 600 | 2.316 | 8.40 | 8.95 | 7.73 | 25.01 | 1.530 | 25.554 |
| 700 | 2.316 | 8.42 | 8.98 | 7.75 | 25.08 | 1.780 | 25.769 |
| 800 | 2.316 | 8.43 | 9.00 | 7.76 | 25.12 | 2.031 | 25.961 |
| 900 | 2.316 | 8.44 | 9.01 | 7.77 | 25.15 | 2.282 | 26.139 |
| 1000 | 2.315 | 8.44 | 9.02 | 7.77 | 25.17 | 2.534 | 26.308 |

Under 30 K the mesh is too coarse for the few modes that count.

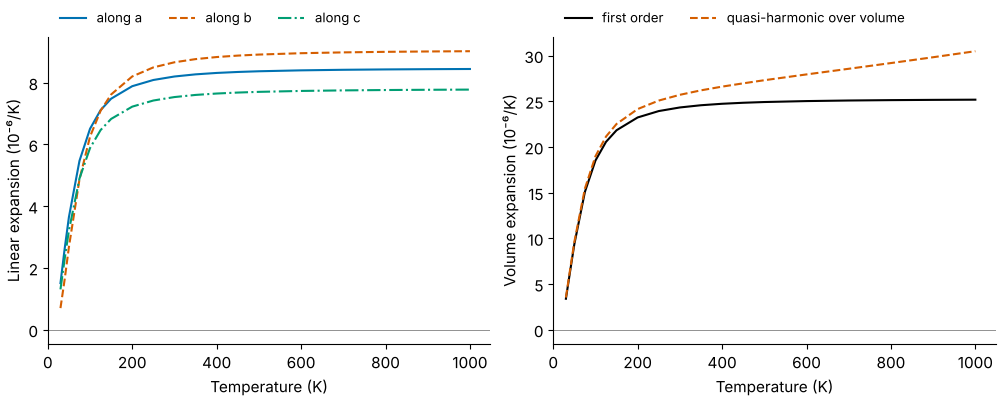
The coefficients of thermal expansion of ordering F3-1, along the conventional cell's axes to first order (left) and of its volume (right). The quasi-harmonic curve ends where its least free energy leaves the volumes in the fit, or at 1,000 K.

#### The quasi-harmonic approximation over volume

At each of these volumes the cell's shape and the atoms were relaxed in the static potential, and the phonons were calculated again. Energies are in meV per atom, the static one being measured from the static minimum.

| Change (%) | Volume (Å³/atom) | Static energy | Static pressure (GPa) | Lowest mode (THz) | Mean (THz) | Phonons' free energy at 0 K | 300 K | 600 K | 900 K | In the fit |
| --- | --- | --- | --- | --- | --- | --- | --- | --- | --- | --- |
| −3.5 | 14.817 | 15.67 | 9.707 | 0.31 | 4.493 | 27.87 | −28.45 | −167.16 | −345.85 | yes |
| −2.0 | 15.047 | 4.95 | 5.279 | 0.30 | 4.345 | 26.95 | −31.23 | −172.54 | −353.87 | yes |
| −1.0 | 15.200 | 1.21 | 2.554 | 0.30 | 4.249 | 26.36 | −33.08 | −176.15 | −359.25 | yes |
| 0.0 | 15.354 | 0.00 | 0.000 | 0.29 | 4.154 | 25.77 | −34.95 | −179.77 | −364.65 | yes |
| 1.0 | 15.507 | 1.16 | −2.393 | 0.28 | 4.062 | 25.20 | −36.81 | −183.40 | −370.07 | yes |
| 2.0 | 15.661 | 4.54 | −4.634 | 0.28 | 3.972 | 24.64 | −38.69 | −187.05 | −375.52 | yes |
| 3.5 | 15.891 | 13.46 | −7.727 | 0.26 | 3.841 | 23.83 | −41.51 | −192.57 | −383.76 | yes |
| 5.0 | 16.122 | 26.61 | −10.519 | 0.25 | 3.714 | 23.04 | −44.36 | −198.14 | −392.07 | yes |
| 7.0 | 16.429 | 50.00 | −13.811 | 0.24 | 3.553 | 22.04 | −48.15 | −205.57 | −403.19 | yes |
| 9.5 | 16.813 | 87.41 | −17.311 | 0.22 | 3.363 | 20.86 | −52.93 | −214.96 | −417.23 | yes |

The static energy is fitted by a third-order Birch–Murnaghan curve, which gives the calculated pressures within 0.04 GPa, and the phonons' free energy by a parabola, which misses it at 300 K by at most 0.009 meV per atom. Their sum F is least at the equilibrium volume. There B = V·∂²F/∂V², α = (∂s/∂V)/B with s the entropy, and Cp = Cv + T·V·B·α².

| T (K) | Volume (Å³/atom) | B (GPa) | α volume (10⁻⁶/K) | The same to first order | Cp (J/(K mol of atoms)) |
| --- | --- | --- | --- | --- | --- |
| 0 | 15.3909 | 245.2 | 0.0 | 0.0 | 0.000 |
| 50 | 15.3934 | 244.7 | 9.6 | 9.4 | 8.872 |
| 75 | 15.3984 | 244.0 | 15.4 | 15.1 | 14.581 |
| 100 | 15.4049 | 243.1 | 19.0 | 18.5 | 18.098 |
| 125 | 15.4128 | 242.2 | 21.1 | 20.6 | 20.235 |
| 150 | 15.4213 | 241.3 | 22.5 | 21.8 | 21.587 |
| 200 | 15.4393 | 239.4 | 24.1 | 23.2 | 23.120 |
| 250 | 15.4583 | 237.5 | 25.1 | 23.9 | 23.930 |
| 300 | 15.4777 | 235.6 | 25.7 | 24.3 | 24.426 |
| 350 | 15.4982 | 233.6 | 26.2 | 24.6 | 24.765 |
| 400 | 15.5186 | 231.6 | 26.6 | 24.7 | 25.018 |
| 450 | 15.5391 | 229.7 | 27.0 | 24.8 | 25.222 |
| 500 | 15.5606 | 227.7 | 27.3 | 24.9 | 25.396 |
| 600 | 15.6035 | 223.7 | 27.9 | 25.0 | 25.692 |
| 700 | 15.6474 | 219.7 | 28.5 | 25.1 | 25.953 |
| 800 | 15.6928 | 215.6 | 29.2 | 25.1 | 26.201 |
| 900 | 15.7392 | 211.5 | 29.8 | 25.1 | 26.446 |
| 1000 | 15.7866 | 207.4 | 30.5 | 25.2 | 26.693 |

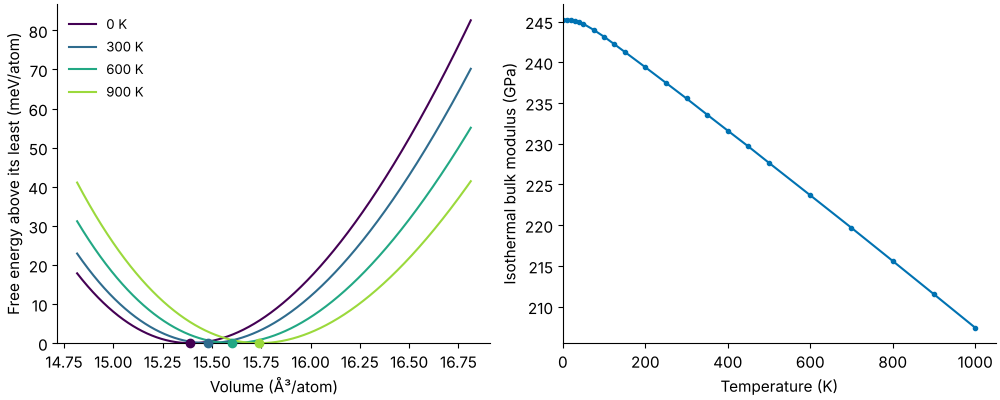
The fitted quasi-harmonic free energy of ordering F3-1 against volume, each curve measured from its own lowest value, with a dot on each minimum that lies inside the range (left). The bulk modulus is the curvature at the minimum (right).

#### Error bars

The first-order calculation was repeated with a supercell of 1156 atoms, a mesh of 12×4×4 and strains of ±1.0%. Its lowest mode is 0.37 THz. At 300 K the two runs give the following.

| Run | α along a (10⁻⁶/K) | along b | along c | α volume | γ = αBV/Cv | Static B (GPa) | Cp (J/(K mol of atoms)) | Entropy (J/(K mol of atoms)) |
| --- | --- | --- | --- | --- | --- | --- | --- | --- |
| Main | 8.20 | 8.66 | 7.53 | 24.32 | 2.32 | 247.28 | 24.37 | 37.19 |
| Repeated | 8.16 | 8.65 | 7.57 | 24.31 | 2.32 | 247.41 | 24.37 | 37.19 |

The fit over volume was repeated without an outer volume.

| Fit | B (GPa) | α volume (10⁻⁶/K) |
| --- | --- | --- |
| All volumes | 235.56 | 25.70 |
| Without the smallest | 235.91 | 25.67 |
| Without the largest | 235.44 | 25.71 |

The potential was tested against r²SCAN+rVV10 (with parallel spins, and U = 2.60 eV on Gd, from the calculation of U) in a cell of 34 atoms of ordering F3-1, at rest and with every atom moved at random by about 0.06 Å along each axis, one way and then the opposite way. The part of the forces that changes sign is harmonic, and the part that keeps its sign is anharmonic.

| Part | DFT's rms force (eV/Å) | The potential's over DFT's, by least squares | Rms miss |
| --- | --- | --- | --- |
| Harmonic | 0.8311 | 1.01 | 4% |
| Anharmonic | 0.1902 | 0.97 | 8% |

Scaling each set of constants to match DFT gives a further row. The expansion goes as the cubic constants over the square of the harmonic ones, γ as their plain ratio, B as the harmonic ones, and the entropy as −1.5R times their logarithm.

| Value | Source | Arithmetic | Change |
| --- | --- | --- | --- |
| Volume expansion, first order (10⁻⁶/K) | supercell, mesh and strain | 24.31 − 24.32 | −0.01 |
| Volume expansion, first order (10⁻⁶/K) | the two theories | 25.70 − 24.32 | 1.38 |
| Volume expansion, first order (10⁻⁶/K) | the potential against DFT | 24.32 × (1.01²/0.97 − 1) | 1.26 |
| Volume expansion, quasi-harmonic over volume (10⁻⁶/K) | the two theories | 24.32 − 25.70 | −1.38 |
| Volume expansion, quasi-harmonic over volume (10⁻⁶/K) | the fit's range | 25.67 − 25.70 | −0.03 |
| Volume expansion, quasi-harmonic over volume (10⁻⁶/K) | the potential against DFT | 25.70 × (1.01²/0.97 − 1) | 1.33 |
| Grüneisen parameter, αBV/Cv | supercell, mesh and strain | 2.32 − 2.32 | 0.00 |
| Grüneisen parameter, αBV/Cv | the two theories | 1.38 × 0.0954, which is BV/Cv in 10⁶ K | 0.13 |
| Grüneisen parameter, αBV/Cv | the potential against DFT | 2.32 × (1.01/0.97 − 1) | 0.10 |
| Cp (J/(K mol of atoms)) | supercell, mesh and strain | 24.37 − 24.37 | 0.00 |
| Cp (J/(K mol of atoms)) | the expansion's bar | 2 × 1.87/24.32 × 0.41, which is Cp − Cv | 0.06 |
| Vibrational entropy (J/(K mol of atoms)) | supercell, mesh and strain | 37.19 − 37.19 | 0.00 |
| Vibrational entropy (J/(K mol of atoms)) | the potential against DFT | 1.5R × ln 1.01 | 0.12 |
| Static bulk modulus (GPa) | supercell, mesh and strain | 247.41 − 247.28 | 0.13 |
| Static bulk modulus (GPa) | the potential against DFT | 247.28 × (1/1.01 − 1) | −2.45 |
| Bulk modulus, quasi-harmonic over volume (GPa) | the fit's range | 235.91 − 235.56 | 0.35 |
| Bulk modulus, quasi-harmonic over volume (GPa) | the potential against DFT | 235.56 × (1/1.01 − 1) | −2.33 |

A value's bar is the root of the sum of the squares of its changes, and at least one in the last place that is printed.

### Ordering F3-8

The ordering (Pm, 34 atoms) was taken from DFT and relaxed again in the learned potential, since phonons need a structure at rest in the forces that are used. Its volume went from 15.394 to 15.353 Å³ per atom, a change of −0.3%, and the furthest that an atom moved within the cell was 0.041 Å. The conventional cell is then a = 10.128, b = 3.903 and c = 14.035 Å, with α = 90.0°, β = 109.8° and γ = 90.0°.

The force constants come from moving each of the 34 atoms of the primitive cell by ±0.02 Å along three axes, in a supercell of 2686 atoms whose shortest repeat is 36.7 Å. On a mesh of 16×6×4 wave vectors, which avoids Γ, the frequencies reach 7.02 THz and average 4.13 THz. The lowest is 0.29 THz, so none is imaginary.

The mesh's modes are spread as follows, per atom of the crystal. Each mode is divided among the elements by their shares of its kinetic energy.

| Frequency (THz) | All | Tc | Gd | Pt |
| --- | --- | --- | --- | --- |
| 0.23 to 0.47 | 0.0012 | 0.0002 | 0.0001 | 0.0010 |
| 0.47 to 0.70 | 0.0031 | 0.0004 | 0.0002 | 0.0025 |
| 0.70 to 0.94 | 0.0043 | 0.0005 | 0.0002 | 0.0035 |
| 0.94 to 1.17 | 0.0104 | 0.0012 | 0.0006 | 0.0086 |
| 1.17 to 1.40 | 0.0147 | 0.0015 | 0.0008 | 0.0123 |
| 1.40 to 1.64 | 0.0248 | 0.0023 | 0.0014 | 0.0211 |
| 1.64 to 1.87 | 0.0395 | 0.0028 | 0.0025 | 0.0342 |
| 1.87 to 2.11 | 0.0702 | 0.0038 | 0.0047 | 0.0617 |
| 2.11 to 2.34 | 0.0872 | 0.0043 | 0.0039 | 0.0789 |
| 2.34 to 2.57 | 0.1368 | 0.0061 | 0.0049 | 0.1257 |
| 2.57 to 2.81 | 0.1607 | 0.0073 | 0.0053 | 0.1481 |
| 2.81 to 3.04 | 0.1837 | 0.0099 | 0.0066 | 0.1672 |
| 3.04 to 3.28 | 0.1820 | 0.0106 | 0.0054 | 0.1660 |
| 3.28 to 3.51 | 0.1910 | 0.0113 | 0.0064 | 0.1734 |
| 3.51 to 3.74 | 0.1849 | 0.0136 | 0.0061 | 0.1652 |
| 3.74 to 3.98 | 0.1667 | 0.0149 | 0.0057 | 0.1461 |
| 3.98 to 4.21 | 0.1535 | 0.0212 | 0.0046 | 0.1277 |
| 4.21 to 4.45 | 0.1498 | 0.0272 | 0.0060 | 0.1166 |
| 4.45 to 4.68 | 0.1478 | 0.0410 | 0.0054 | 0.1014 |
| 4.68 to 4.91 | 0.1445 | 0.0368 | 0.0061 | 0.1016 |
| 4.91 to 5.15 | 0.1612 | 0.0312 | 0.0129 | 0.1171 |
| 5.15 to 5.38 | 0.1435 | 0.0426 | 0.0256 | 0.0754 |
| 5.38 to 5.62 | 0.1616 | 0.0559 | 0.0426 | 0.0631 |
| 5.62 to 5.85 | 0.0933 | 0.0502 | 0.0161 | 0.0271 |
| 5.85 to 6.08 | 0.1268 | 0.0985 | 0.0019 | 0.0264 |
| 6.08 to 6.32 | 0.0620 | 0.0508 | 0.0002 | 0.0111 |
| 6.32 to 6.55 | 0.0974 | 0.0795 | 0.0002 | 0.0177 |
| 6.55 to 6.79 | 0.0637 | 0.0534 | 0.0001 | 0.0103 |
| 6.79 to 7.02 | 0.0337 | 0.0270 | 0.0000 | 0.0067 |

#### Heat capacity and entropy

With x = hν/kT, a mode adds k·x²eˣ/(eˣ − 1)² to the heat capacity, k[x/(eˣ − 1) − ln(1 − e⁻ˣ)] to the entropy, and hν/2 + kT ln(1 − e⁻ˣ) to the free energy. These are averaged over the mesh, and given per atom. The mean square frequency is 18.89 THz², which corresponds to a Debye temperature of (h/k)·√(5⟨ν²⟩/3) = 269 K.

| T (K) | Free energy (meV) | Energy (meV) | Entropy (k) | Cv (k) | Cv (J/(g K)) |
| --- | --- | --- | --- | --- | --- |
| 0 | 25.62 | 25.62 | 0.0000 | 0.0000 | 0.0000 |
| 30 | 25.54 | 25.86 | 0.1216 | 0.3732 | 0.0183 |
| 40 | 25.38 | 26.33 | 0.2752 | 0.7165 | 0.0350 |
| 50 | 25.06 | 27.09 | 0.4727 | 1.0626 | 0.0520 |
| 75 | 23.43 | 30.17 | 1.0428 | 1.7464 | 0.0854 |
| 100 | 20.57 | 34.43 | 1.6077 | 2.1649 | 0.1059 |
| 125 | 16.55 | 39.38 | 2.1201 | 2.4163 | 0.1182 |
| 150 | 11.48 | 44.77 | 2.5756 | 2.5735 | 0.1259 |
| 200 | −1.33 | 56.28 | 3.3429 | 2.7470 | 0.1344 |
| 250 | −17.12 | 68.32 | 3.9662 | 2.8339 | 0.1386 |
| 300 | −35.37 | 80.65 | 4.4876 | 2.8830 | 0.1410 |
| 350 | −55.69 | 93.14 | 4.9345 | 2.9133 | 0.1425 |
| 400 | −77.81 | 105.74 | 5.3249 | 2.9333 | 0.1435 |
| 450 | −101.51 | 118.41 | 5.6712 | 2.9471 | 0.1441 |
| 500 | −126.63 | 131.13 | 5.9823 | 2.9570 | 0.1446 |
| 600 | −180.58 | 156.67 | 6.5226 | 2.9700 | 0.1453 |
| 700 | −238.81 | 182.30 | 6.9811 | 2.9779 | 0.1457 |
| 800 | −300.72 | 207.99 | 7.3791 | 2.9831 | 0.1459 |
| 900 | −365.85 | 233.71 | 7.7307 | 2.9866 | 0.1461 |
| 1000 | −433.85 | 259.46 | 8.0455 | 2.9892 | 0.1462 |

#### Stiffness

The cell was strained by ±0.6% in each of the six Voigt directions, with shears as engineering strains, and its atoms were relaxed each time. x, y and z are the Cartesian axes in which the conventional cell's unit vectors are a = (−1.000, 0.000, 0.000), b = (0.000, 1.000, 0.000), c = (0.339, 0.000, −0.941). Stresses are in GPa, and positive in tension.

| Strain | xx | yy | zz | yz | xz | xy | Energy (meV/atom) | Largest shift (Å) |
| --- | --- | --- | --- | --- | --- | --- | --- | --- |
| +xx | 2.035 | 1.169 | 1.050 | 0.000 | −0.020 | 0.000 | 0.592 | 0.006 |
| −xx | −2.142 | −1.225 | −1.101 | 0.000 | 0.041 | 0.000 | 0.612 | 0.006 |
| +yy | 1.169 | 2.187 | 1.171 | 0.000 | −0.008 | 0.000 | 0.634 | 0.003 |
| −yy | −1.225 | −2.272 | −1.229 | 0.000 | 0.009 | 0.000 | 0.651 | 0.003 |
| +zz | 1.049 | 1.172 | 2.092 | 0.000 | 0.086 | 0.000 | 0.608 | 0.008 |
| −zz | −1.101 | −1.227 | −2.201 | 0.000 | −0.110 | 0.000 | 0.629 | 0.007 |
| +yz | 0.000 | −0.019 | −0.019 | 0.834 | 0.004 | −0.002 | 0.241 | 0.008 |
| −yz | 0.000 | −0.019 | −0.019 | −0.834 | 0.004 | 0.002 | 0.241 | 0.008 |
| +xz | −0.046 | −0.009 | 0.081 | 0.000 | 0.666 | 0.000 | 0.193 | 0.006 |
| −xz | 0.015 | 0.008 | −0.115 | 0.000 | −0.665 | 0.000 | 0.193 | 0.006 |
| +xy | −0.018 | −0.019 | 0.000 | −0.002 | −0.003 | 0.851 | 0.246 | 0.005 |
| −xy | −0.018 | −0.019 | 0.000 | 0.002 | −0.003 | −0.851 | 0.246 | 0.005 |

Each column of the stiffness is the difference between two such stresses over 0.012. So C₁₁ = (2.035 − (−2.142))/0.012 = 348.1 GPa. Making the matrix symmetric and giving it the relaxed structure's symmetry changes no entry by more than 0.1 GPa.

| C (GPa) | xx | yy | zz | yz | xz | xy |
| --- | --- | --- | --- | --- | --- | --- |
| xx | 348.1 | 199.5 | 179.2 | 0.0 | −5.1 | 0.0 |
| yy | 199.5 | 371.6 | 200.0 | 0.0 | −1.4 | 0.0 |
| zz | 179.2 | 200.0 | 357.7 | 0.0 | 16.3 | 0.0 |
| yz | 0.0 | 0.0 | 0.0 | 139.0 | 0.0 | −0.4 |
| xz | −5.1 | −1.4 | 16.3 | 0.0 | 110.9 | 0.0 |
| xy | 0.0 | 0.0 | 0.0 | −0.4 | 0.0 | 141.8 |

Its least eigenvalue is 106.9 GPa, so it resists every strain. Its inverse is the compliance S, and one over the sum of S's upper left nine entries is the static bulk modulus under even pressure, 247.4 GPa.

#### Grüneisen parameters

The force constants were calculated again in each of the twelve strained cells. A mode with eigenvector e and angular frequency ω then has γᵢ = −⟨e|∂D/∂εᵢ|e⟩/(2ω²) = −∂ln ω/∂εᵢ, where D is the dynamical matrix, and its volume parameter is the mean of γ along x, y and z. The optical modes at Γ are these. Each tensor is given the relaxed structure's symmetry, since a supercell can have less. Modes within 0.005 THz share their mean.

| Mode | THz | Mostly | γ xx | γ yy | γ zz | γ volume |
| --- | --- | --- | --- | --- | --- | --- |
| 4 | 1.63 | Pt 82% | 4.05 | 0.32 | 4.11 | 2.83 |
| 5 | 1.74 | Pt 90% | 4.17 | 0.11 | 3.61 | 2.63 |
| 6 | 1.76 | Pt 83% | 0.32 | 4.21 | 4.34 | 2.96 |
| 7 | 2.05 | Pt 90% | 0.03 | 3.32 | 3.15 | 2.17 |
| 8 | 2.07 | Pt 89% | 3.18 | 1.48 | 3.35 | 2.67 |
| 9 | 2.11 | Pt 92% | 1.98 | 2.11 | 2.87 | 2.32 |
| 10 | 2.21 | Pt 89% | 3.73 | 1.34 | 2.51 | 2.52 |
| 11 | 2.29 | Pt 84% | 3.45 | 0.86 | 3.91 | 2.74 |
| 12 | 2.42 | Pt 91% | 4.24 | 3.88 | 0.27 | 2.80 |
| 13 | 2.50 | Pt 91% | 3.21 | 3.89 | 0.69 | 2.60 |
| 14 | 2.61 | Pt 90% | 2.72 | 3.96 | 1.36 | 2.68 |
| 15 | 2.62 | Pt 88% | 2.62 | 2.63 | 2.29 | 2.51 |
| 16 | 2.67 | Pt 93% | 3.48 | 2.35 | 2.31 | 2.71 |
| 17 | 2.69 | Pt 89% | 2.87 | 3.55 | 0.98 | 2.47 |
| 18 | 2.70 | Pt 92% | 3.12 | 1.70 | 4.03 | 2.95 |
| 19 | 2.78 | Pt 95% | 3.56 | 1.47 | 3.47 | 2.83 |
| 20 | 2.82 | Pt 88% | 2.95 | 2.02 | 3.02 | 2.66 |
| 21 | 2.83 | Pt 94% | 2.68 | 1.86 | 4.08 | 2.87 |
| 22 | 2.94 | Pt 96% | 2.50 | 2.04 | 3.68 | 2.74 |
| 23 | 2.99 | Pt 94% | 2.33 | 1.68 | 3.60 | 2.54 |
| 24 | 3.01 | Pt 91% | 3.17 | 1.79 | 3.26 | 2.74 |
| 25 | 3.03 | Pt 96% | 1.11 | 4.01 | 3.19 | 2.77 |
| 26 | 3.13 | Pt 92% | 2.40 | 2.34 | 3.17 | 2.64 |
| 27 | 3.17 | Pt 87% | 2.36 | 3.90 | 1.68 | 2.65 |
| 28 | 3.22 | Pt 94% | 2.42 | 2.30 | 2.65 | 2.45 |
| 29 | 3.25 | Pt 95% | 1.23 | 3.98 | 3.15 | 2.79 |
| 30 | 3.27 | Pt 93% | 3.20 | 1.74 | 2.93 | 2.62 |
| 31 | 3.30 | Pt 92% | 2.33 | 2.15 | 2.86 | 2.45 |
| 32 | 3.33 | Pt 92% | 2.37 | 2.89 | 2.78 | 2.68 |
| 33 | 3.34 | Pt 89% | 2.37 | 2.89 | 2.78 | 2.68 |
| 34 | 3.38 | Pt 79% | 1.97 | 4.54 | 1.29 | 2.60 |
| 35 | 3.44 | Pt 96% | 3.13 | 1.58 | 3.17 | 2.63 |
| 36 | 3.46 | Pt 93% | 1.81 | 2.30 | 2.91 | 2.34 |
| 37 | 3.53 | Pt 85% | 3.28 | 2.39 | 1.73 | 2.47 |
| 38 | 3.53 | Pt 94% | 2.32 | 2.22 | 2.51 | 2.35 |
| 39 | 3.60 | Pt 92% | 3.17 | 3.54 | 1.42 | 2.71 |
| 40 | 3.65 | Pt 94% | 1.93 | 3.05 | 2.41 | 2.46 |
| 41 | 3.66 | Pt 82% | 1.93 | 3.05 | 2.41 | 2.46 |
| 42 | 3.74 | Pt 92% | 2.57 | 2.53 | 2.33 | 2.48 |
| 43 | 3.74 | Pt 84% | 2.57 | 2.53 | 2.33 | 2.48 |
| 44 | 3.74 | Pt 87% | 2.57 | 2.53 | 2.33 | 2.48 |
| 45 | 3.83 | Pt 94% | 3.12 | 2.12 | 1.74 | 2.33 |
| 46 | 3.85 | Pt 89% | 3.17 | 1.93 | 2.09 | 2.40 |
| 47 | 3.87 | Pt 87% | 1.88 | 3.63 | 2.16 | 2.56 |
| 48 | 3.93 | Pt 90% | 2.42 | 2.25 | 2.76 | 2.48 |
| 49 | 3.98 | Pt 85% | 2.68 | 1.70 | 2.12 | 2.16 |
| 50 | 4.07 | Pt 85% | 1.96 | 3.70 | 2.35 | 2.67 |
| 51 | 4.09 | Pt 84% | 1.95 | 2.16 | 2.43 | 2.18 |
| 52 | 4.10 | Pt 83% | 2.12 | 3.77 | 1.36 | 2.42 |
| 53 | 4.15 | Pt 85% | 2.60 | 2.37 | 2.15 | 2.37 |
| 54 | 4.19 | Pt 80% | 2.13 | 1.90 | 2.47 | 2.17 |
| 55 | 4.24 | Pt 76% | 2.15 | 3.86 | 1.34 | 2.45 |
| 56 | 4.27 | Pt 68% | 1.42 | 3.66 | 2.39 | 2.49 |
| 57 | 4.28 | Pt 96% | 2.26 | 2.22 | 2.91 | 2.46 |
| 58 | 4.30 | Pt 77% | 2.72 | 1.94 | 2.02 | 2.22 |
| 59 | 4.35 | Pt 76% | 2.47 | 1.94 | 2.56 | 2.33 |
| 60 | 4.41 | Pt 82% | 2.27 | 1.96 | 2.87 | 2.36 |
| 61 | 4.43 | Pt 80% | 2.30 | 3.24 | 1.90 | 2.48 |
| 62 | 4.49 | Pt 85% | 1.96 | 2.13 | 2.83 | 2.31 |
| 63 | 4.56 | Pt 55% | 1.24 | 3.93 | 2.29 | 2.49 |
| 64 | 4.58 | Pt 60% | 2.15 | 2.79 | 2.08 | 2.34 |
| 65 | 4.58 | Pt 71% | 2.15 | 2.79 | 2.08 | 2.34 |
| 66 | 4.63 | Pt 58% | 2.03 | 2.38 | 2.49 | 2.30 |
| 67 | 4.68 | Pt 74% | 1.44 | 3.54 | 1.97 | 2.32 |
| 68 | 4.69 | Pt 89% | 2.20 | 2.22 | 2.39 | 2.27 |
| 69 | 4.79 | Pt 58% | 1.97 | 3.89 | 2.13 | 2.66 |
| 70 | 4.85 | Pt 75% | 2.27 | 2.31 | 2.56 | 2.38 |
| 71 | 4.88 | Pt 60% | 2.40 | 2.74 | 2.19 | 2.44 |
| 72 | 4.89 | Pt 89% | 2.39 | 2.11 | 2.14 | 2.22 |
| 73 | 4.92 | Pt 66% | 1.78 | 3.57 | 1.84 | 2.40 |
| 74 | 4.99 | Pt 85% | 2.36 | 2.36 | 2.04 | 2.26 |
| 75 | 5.01 | Pt 87% | 2.79 | 2.37 | 1.69 | 2.28 |
| 76 | 5.04 | Pt 92% | 2.58 | 2.46 | 1.82 | 2.29 |
| 77 | 5.14 | Pt 77% | 2.08 | 2.22 | 2.43 | 2.25 |
| 78 | 5.16 | Pt 62% | 2.28 | 3.28 | 2.03 | 2.53 |
| 79 | 5.20 | Pt 54% | 1.79 | 3.13 | 1.83 | 2.25 |
| 80 | 5.31 | Tc 75% | 0.85 | 3.95 | 1.75 | 2.19 |
| 81 | 5.37 | Gd 55% | 2.17 | 1.82 | 2.62 | 2.20 |
| 82 | 5.43 | Pt 51% | 2.87 | 1.93 | 2.03 | 2.28 |
| 83 | 5.48 | Pt 38% | 2.55 | 1.51 | 2.48 | 2.18 |
| 84 | 5.54 | Tc 71% | 2.33 | 2.21 | 1.81 | 2.12 |
| 85 | 5.58 | Tc 53% | 2.34 | 1.48 | 2.58 | 2.13 |
| 86 | 5.59 | Tc 74% | 1.43 | 3.96 | 1.52 | 2.30 |
| 87 | 5.62 | Tc 61% | 2.39 | 1.33 | 2.60 | 2.11 |
| 88 | 5.64 | Tc 65% | 1.44 | 3.85 | 1.78 | 2.36 |
| 89 | 5.71 | Gd 43% | 2.26 | 1.72 | 2.68 | 2.22 |
| 90 | 5.79 | Tc 79% | 1.23 | 3.75 | 1.51 | 2.16 |
| 91 | 5.84 | Tc 74% | 2.15 | 0.85 | 2.41 | 1.80 |
| 92 | 5.96 | Tc 81% | 1.48 | 1.59 | 2.98 | 2.02 |
| 93 | 6.03 | Tc 86% | 2.03 | 1.33 | 2.44 | 1.93 |
| 94 | 6.08 | Tc 86% | 0.78 | 3.48 | 1.54 | 1.93 |
| 95 | 6.16 | Tc 82% | 1.95 | 1.68 | 2.12 | 1.92 |
| 96 | 6.26 | Tc 87% | 1.61 | 1.36 | 2.37 | 1.78 |
| 97 | 6.44 | Tc 82% | 1.68 | 1.52 | 2.00 | 1.73 |
| 98 | 6.47 | Tc 87% | 2.07 | 1.50 | 1.49 | 1.69 |
| 99 | 6.57 | Tc 80% | 1.99 | 1.53 | 1.63 | 1.72 |
| 100 | 6.66 | Tc 86% | 1.71 | 1.51 | 1.60 | 1.60 |
| 101 | 6.81 | Tc 88% | 1.75 | 1.56 | 1.38 | 1.56 |
| 102 | 6.99 | Tc 81% | 1.52 | 1.71 | 1.75 | 1.66 |

Over the whole mesh, with the branches numbered by frequency at each wave vector:

| Branch | Range (THz) | Mean γ | Its standard deviation | Heat capacity at 300 K (k) | Mostly |
| --- | --- | --- | --- | --- | --- |
| 1 | 0.29 to 1.99 | 2.64 | 0.48 | 0.995 | Pt 84% |
| 2 | 0.31 to 2.06 | 2.62 | 0.31 | 0.995 | Pt 85% |
| 3 | 0.63 to 2.17 | 2.59 | 0.32 | 0.994 | Pt 87% |
| 4 | 1.18 to 2.29 | 2.59 | 0.23 | 0.993 | Pt 88% |
| 5 | 1.33 to 2.36 | 2.60 | 0.22 | 0.992 | Pt 89% |
| 6 | 1.51 to 2.40 | 2.62 | 0.20 | 0.991 | Pt 90% |
| 7 | 1.76 to 2.44 | 2.58 | 0.20 | 0.990 | Pt 90% |
| 8 | 1.86 to 2.47 | 2.56 | 0.15 | 0.990 | Pt 90% |
| 9 | 1.92 to 2.48 | 2.62 | 0.16 | 0.989 | Pt 91% |
| 10 | 2.02 to 2.52 | 2.62 | 0.15 | 0.988 | Pt 91% |
| 11 | 2.10 to 2.57 | 2.61 | 0.12 | 0.988 | Pt 91% |
| 12 | 2.29 to 2.59 | 2.61 | 0.12 | 0.987 | Pt 92% |
| 13 | 2.39 to 2.62 | 2.67 | 0.13 | 0.987 | Pt 92% |
| 14 | 2.46 to 2.65 | 2.67 | 0.14 | 0.986 | Pt 92% |
| 15 | 2.52 to 2.69 | 2.63 | 0.14 | 0.985 | Pt 92% |
| 16 | 2.54 to 2.74 | 2.63 | 0.14 | 0.985 | Pt 92% |
| 17 | 2.59 to 2.79 | 2.61 | 0.15 | 0.984 | Pt 92% |
| 18 | 2.66 to 2.84 | 2.61 | 0.13 | 0.984 | Pt 92% |
| 19 | 2.70 to 2.85 | 2.61 | 0.16 | 0.984 | Pt 92% |
| 20 | 2.73 to 2.89 | 2.59 | 0.18 | 0.983 | Pt 92% |
| 21 | 2.79 to 2.93 | 2.57 | 0.19 | 0.983 | Pt 91% |
| 22 | 2.84 to 2.96 | 2.57 | 0.18 | 0.982 | Pt 91% |
| 23 | 2.87 to 2.99 | 2.56 | 0.19 | 0.982 | Pt 90% |
| 24 | 2.94 to 3.04 | 2.53 | 0.17 | 0.981 | Pt 91% |
| 25 | 2.97 to 3.08 | 2.54 | 0.17 | 0.981 | Pt 91% |
| 26 | 3.00 to 3.13 | 2.51 | 0.14 | 0.980 | Pt 91% |
| 27 | 3.05 to 3.18 | 2.51 | 0.13 | 0.980 | Pt 92% |
| 28 | 3.08 to 3.21 | 2.47 | 0.13 | 0.979 | Pt 92% |
| 29 | 3.11 to 3.25 | 2.46 | 0.11 | 0.979 | Pt 92% |
| 30 | 3.14 to 3.29 | 2.44 | 0.13 | 0.978 | Pt 91% |
| 31 | 3.19 to 3.32 | 2.41 | 0.12 | 0.978 | Pt 91% |
| 32 | 3.22 to 3.36 | 2.41 | 0.15 | 0.977 | Pt 91% |
| 33 | 3.26 to 3.40 | 2.42 | 0.11 | 0.977 | Pt 91% |
| 34 | 3.28 to 3.44 | 2.39 | 0.11 | 0.976 | Pt 91% |
| 35 | 3.32 to 3.48 | 2.38 | 0.15 | 0.976 | Pt 90% |
| 36 | 3.34 to 3.50 | 2.40 | 0.14 | 0.975 | Pt 91% |
| 37 | 3.37 to 3.57 | 2.36 | 0.10 | 0.975 | Pt 90% |
| 38 | 3.40 to 3.62 | 2.33 | 0.11 | 0.974 | Pt 91% |
| 39 | 3.43 to 3.64 | 2.36 | 0.12 | 0.974 | Pt 90% |
| 40 | 3.47 to 3.68 | 2.32 | 0.10 | 0.973 | Pt 90% |
| 41 | 3.50 to 3.72 | 2.33 | 0.12 | 0.973 | Pt 89% |
| 42 | 3.53 to 3.76 | 2.34 | 0.13 | 0.972 | Pt 89% |
| 43 | 3.57 to 3.78 | 2.33 | 0.10 | 0.972 | Pt 89% |
| 44 | 3.62 to 3.81 | 2.34 | 0.12 | 0.971 | Pt 89% |
| 45 | 3.67 to 3.86 | 2.36 | 0.10 | 0.970 | Pt 89% |
| 46 | 3.70 to 3.89 | 2.34 | 0.09 | 0.970 | Pt 87% |
| 47 | 3.75 to 3.92 | 2.36 | 0.10 | 0.969 | Pt 88% |
| 48 | 3.81 to 3.96 | 2.38 | 0.09 | 0.968 | Pt 88% |
| 49 | 3.86 to 4.02 | 2.37 | 0.12 | 0.968 | Pt 87% |
| 50 | 3.88 to 4.05 | 2.35 | 0.09 | 0.967 | Pt 87% |
| 51 | 3.92 to 4.10 | 2.33 | 0.08 | 0.966 | Pt 85% |
| 52 | 3.96 to 4.13 | 2.33 | 0.08 | 0.966 | Pt 84% |
| 53 | 4.02 to 4.16 | 2.30 | 0.07 | 0.965 | Pt 82% |
| 54 | 4.06 to 4.21 | 2.33 | 0.08 | 0.964 | Pt 82% |
| 55 | 4.10 to 4.25 | 2.33 | 0.06 | 0.963 | Pt 80% |
| 56 | 4.16 to 4.30 | 2.30 | 0.07 | 0.962 | Pt 82% |
| 57 | 4.20 to 4.33 | 2.28 | 0.07 | 0.962 | Pt 78% |
| 58 | 4.25 to 4.38 | 2.29 | 0.06 | 0.961 | Pt 77% |
| 59 | 4.31 to 4.42 | 2.27 | 0.07 | 0.960 | Pt 76% |
| 60 | 4.37 to 4.51 | 2.29 | 0.06 | 0.959 | Pt 76% |
| 61 | 4.42 to 4.57 | 2.26 | 0.07 | 0.958 | Pt 73% |
| 62 | 4.47 to 4.61 | 2.28 | 0.08 | 0.957 | Pt 71% |
| 63 | 4.52 to 4.65 | 2.28 | 0.08 | 0.957 | Pt 67% |
| 64 | 4.54 to 4.68 | 2.27 | 0.10 | 0.956 | Pt 65% |
| 65 | 4.59 to 4.71 | 2.29 | 0.11 | 0.955 | Pt 67% |
| 66 | 4.63 to 4.81 | 2.31 | 0.06 | 0.954 | Pt 68% |
| 67 | 4.67 to 4.85 | 2.33 | 0.05 | 0.953 | Pt 68% |
| 68 | 4.70 to 4.90 | 2.34 | 0.06 | 0.952 | Pt 69% |
| 69 | 4.74 to 4.95 | 2.36 | 0.07 | 0.951 | Pt 69% |
| 70 | 4.79 to 4.99 | 2.36 | 0.05 | 0.950 | Pt 73% |
| 71 | 4.82 to 5.06 | 2.38 | 0.05 | 0.949 | Pt 70% |
| 72 | 4.87 to 5.11 | 2.38 | 0.06 | 0.949 | Pt 76% |
| 73 | 4.93 to 5.13 | 2.34 | 0.06 | 0.948 | Pt 73% |
| 74 | 4.98 to 5.17 | 2.37 | 0.05 | 0.947 | Pt 76% |
| 75 | 5.01 to 5.20 | 2.35 | 0.05 | 0.946 | Pt 73% |
| 76 | 5.04 to 5.23 | 2.35 | 0.05 | 0.945 | Pt 74% |
| 77 | 5.10 to 5.27 | 2.36 | 0.05 | 0.944 | Pt 66% |
| 78 | 5.11 to 5.34 | 2.33 | 0.07 | 0.943 | Pt 56% |
| 79 | 5.19 to 5.36 | 2.30 | 0.08 | 0.943 | Pt 48% |
| 80 | 5.31 to 5.41 | 2.23 | 0.07 | 0.941 | Tc 49% |
| 81 | 5.35 to 5.45 | 2.28 | 0.05 | 0.940 | Pt 40% |
| 82 | 5.38 to 5.48 | 2.29 | 0.05 | 0.939 | Pt 42% |
| 83 | 5.45 to 5.52 | 2.26 | 0.07 | 0.938 | Pt 41% |
| 84 | 5.50 to 5.57 | 2.23 | 0.09 | 0.937 | Pt 38% |
| 85 | 5.54 to 5.59 | 2.25 | 0.07 | 0.936 | Tc 42% |
| 86 | 5.58 to 5.65 | 2.22 | 0.04 | 0.936 | Tc 43% |
| 87 | 5.62 to 5.72 | 2.25 | 0.03 | 0.934 | Pt 37% |
| 88 | 5.65 to 5.86 | 2.09 | 0.10 | 0.932 | Tc 66% |
| 89 | 5.68 to 5.90 | 2.14 | 0.07 | 0.931 | Tc 69% |
| 90 | 5.74 to 5.96 | 2.14 | 0.10 | 0.930 | Tc 78% |
| 91 | 5.83 to 5.98 | 2.10 | 0.12 | 0.928 | Tc 78% |
| 92 | 5.92 to 6.01 | 2.12 | 0.12 | 0.927 | Tc 75% |
| 93 | 5.97 to 6.10 | 2.06 | 0.06 | 0.926 | Tc 77% |
| 94 | 6.05 to 6.13 | 2.05 | 0.07 | 0.924 | Tc 80% |
| 95 | 6.11 to 6.25 | 2.01 | 0.07 | 0.922 | Tc 83% |
| 96 | 6.25 to 6.41 | 1.85 | 0.06 | 0.919 | Tc 83% |
| 97 | 6.40 to 6.45 | 1.85 | 0.06 | 0.917 | Tc 82% |
| 98 | 6.42 to 6.50 | 1.75 | 0.08 | 0.915 | Tc 80% |
| 99 | 6.45 to 6.59 | 1.71 | 0.04 | 0.914 | Tc 83% |
| 100 | 6.65 to 6.71 | 1.74 | 0.10 | 0.910 | Tc 84% |
| 101 | 6.73 to 6.81 | 1.70 | 0.13 | 0.908 | Tc 85% |
| 102 | 6.90 to 7.02 | 1.70 | 0.03 | 0.903 | Tc 79% |

#### Expansion to first order

Warming at a fixed cell builds up a thermal pressure, positive in compression, whose slope with temperature is Σ c·γᵢ/V over the modes, where c is a mode's heat capacity. Letting the cell yield turns that into α = S·Σ c·γ/V. At 300 K, Cv = 2.8830 k per atom and V = 15.353 Å³ per atom, so Cv/V = 2.5926 MPa/K.

| Direction | γ, weighted by heat capacity | Thermal pressure's slope (MPa/K) | α (10⁻⁶/K) |
| --- | --- | --- | --- |
| xx | 2.282 | 5.915 | 8.01 |
| yy | 2.437 | 6.318 | 8.26 |
| zz | 2.329 | 6.037 | 8.25 |
| yz | 0.000 | 0.000 | 0.00 |
| xz | 0.025 | 0.066 | −0.15 |
| xy | 0.000 | 0.000 | 0.00 |

The first three add up to a volume coefficient of 24.5×10⁻⁶/K, and the shears are engineering strains. The tensor's principal values are 8.0, 8.3, 8.3×10⁻⁶/K. Zero-point motion alone swells the static cell by 0.24% in volume. The heat capacity at constant pressure adds T·V·α·C·α, which is 0.0498 k per atom at 300 K.

| T (K) | γ = αBV/Cv | α along a (10⁻⁶/K) | along b | along c | α volume | Volume over the static one (%) | Cp (J/(K mol of atoms)) |
| --- | --- | --- | --- | --- | --- | --- | --- |
| 30 | 2.529 | 1.44 | 0.59 | 1.53 | 3.43 | 0.248 | 3.104 |
| 40 | 2.486 | 2.52 | 1.48 | 2.63 | 6.47 | 0.252 | 5.961 |
| 50 | 2.452 | 3.51 | 2.49 | 3.64 | 9.47 | 0.260 | 8.845 |
| 75 | 2.401 | 5.30 | 4.61 | 5.45 | 15.24 | 0.292 | 14.560 |
| 100 | 2.376 | 6.33 | 5.95 | 6.51 | 18.69 | 0.335 | 18.080 |
| 125 | 2.363 | 6.92 | 6.76 | 7.13 | 20.75 | 0.384 | 20.214 |
| 150 | 2.355 | 7.29 | 7.26 | 7.52 | 22.03 | 0.438 | 21.564 |
| 200 | 2.347 | 7.70 | 7.82 | 7.94 | 23.43 | 0.552 | 23.092 |
| 250 | 2.343 | 7.90 | 8.10 | 8.15 | 24.13 | 0.671 | 23.897 |
| 300 | 2.340 | 8.01 | 8.26 | 8.27 | 24.52 | 0.793 | 24.385 |
| 350 | 2.339 | 8.08 | 8.36 | 8.35 | 24.77 | 0.916 | 24.716 |
| 400 | 2.338 | 8.12 | 8.42 | 8.40 | 24.93 | 1.040 | 24.959 |
| 450 | 2.338 | 8.15 | 8.47 | 8.43 | 25.04 | 1.165 | 25.151 |
| 500 | 2.337 | 8.18 | 8.50 | 8.45 | 25.12 | 1.291 | 25.311 |
| 600 | 2.337 | 8.21 | 8.54 | 8.49 | 25.22 | 1.542 | 25.571 |
| 700 | 2.336 | 8.22 | 8.57 | 8.50 | 25.29 | 1.795 | 25.788 |
| 800 | 2.336 | 8.24 | 8.58 | 8.52 | 25.33 | 2.048 | 25.982 |
| 900 | 2.336 | 8.24 | 8.60 | 8.53 | 25.36 | 2.301 | 26.161 |
| 1000 | 2.336 | 8.25 | 8.60 | 8.53 | 25.38 | 2.555 | 26.333 |

Under 30 K the mesh is too coarse for the few modes that count.

#### The quasi-harmonic approximation over volume

At each of these volumes the cell's shape and the atoms were relaxed in the static potential, and the phonons were calculated again. Energies are in meV per atom, the static one being measured from the static minimum.

| Change (%) | Volume (Å³/atom) | Static energy | Static pressure (GPa) | Lowest mode (THz) | Mean (THz) | Phonons' free energy at 0 K | 300 K | 600 K | 900 K | In the fit |
| --- | --- | --- | --- | --- | --- | --- | --- | --- | --- | --- |
| −3.5 | 14.816 | 15.68 | 9.717 | 0.31 | 4.471 | 27.73 | −28.81 | −167.84 | −346.86 | yes |
| −2.0 | 15.046 | 4.95 | 5.284 | 0.30 | 4.321 | 26.81 | −31.61 | −173.28 | −354.97 | yes |
| −1.0 | 15.199 | 1.21 | 2.556 | 0.29 | 4.224 | 26.21 | −33.49 | −176.92 | −360.40 | yes |
| 0.0 | 15.353 | 0.00 | 0.000 | 0.29 | 4.129 | 25.62 | −35.37 | −180.58 | −365.85 | yes |
| 1.0 | 15.506 | 1.16 | −2.394 | 0.28 | 4.037 | 25.04 | −37.25 | −184.24 | −371.32 | yes |
| 2.0 | 15.660 | 4.54 | −4.636 | 0.27 | 3.946 | 24.48 | −39.14 | −187.92 | −376.82 | yes |
| 3.5 | 15.890 | 13.46 | −7.727 | 0.26 | 3.814 | 23.66 | −41.98 | −193.48 | −385.12 | yes |
| 5.0 | 16.121 | 26.61 | −10.518 | 0.25 | 3.687 | 22.87 | −44.84 | −199.06 | −393.46 | yes |
| 7.0 | 16.428 | 49.99 | −13.807 | 0.24 | 3.525 | 21.87 | −48.65 | −206.54 | −404.63 | yes |
| 9.5 | 16.811 | 87.37 | −17.288 | 0.22 | 3.336 | 20.69 | −53.45 | −215.97 | −418.73 | yes |

The static energy is fitted by a third-order Birch–Murnaghan curve, which gives the calculated pressures within 0.04 GPa, and the phonons' free energy by a parabola, which misses it at 300 K by at most 0.004 meV per atom. Their sum F is least at the equilibrium volume. There B = V·∂²F/∂V², α = (∂s/∂V)/B with s the entropy, and Cp = Cv + T·V·B·α².

| T (K) | Volume (Å³/atom) | B (GPa) | α volume (10⁻⁶/K) | The same to first order | Cp (J/(K mol of atoms)) |
| --- | --- | --- | --- | --- | --- |
| 0 | 15.3899 | 245.4 | 0.0 | 0.0 | 0.000 |
| 50 | 15.3924 | 244.9 | 9.7 | 9.5 | 8.936 |
| 75 | 15.3974 | 244.2 | 15.6 | 15.2 | 14.654 |
| 100 | 15.4044 | 243.3 | 19.2 | 18.7 | 18.164 |
| 125 | 15.4124 | 242.4 | 21.3 | 20.7 | 20.289 |
| 150 | 15.4209 | 241.4 | 22.7 | 22.0 | 21.632 |
| 200 | 15.4388 | 239.6 | 24.3 | 23.4 | 23.151 |
| 250 | 15.4583 | 237.6 | 25.3 | 24.1 | 23.955 |
| 300 | 15.4777 | 235.7 | 25.9 | 24.5 | 24.446 |
| 350 | 15.4982 | 233.7 | 26.4 | 24.8 | 24.783 |
| 400 | 15.5187 | 231.8 | 26.8 | 24.9 | 25.036 |
| 450 | 15.5396 | 229.8 | 27.2 | 25.0 | 25.240 |
| 500 | 15.5611 | 227.8 | 27.5 | 25.1 | 25.413 |
| 600 | 15.6045 | 223.8 | 28.1 | 25.2 | 25.710 |
| 700 | 15.6489 | 219.8 | 28.8 | 25.3 | 25.973 |
| 800 | 15.6943 | 215.7 | 29.4 | 25.3 | 26.223 |
| 900 | 15.7412 | 211.6 | 30.0 | 25.4 | 26.470 |
| 1000 | 15.7886 | 207.5 | 30.7 | 25.4 | 26.719 |

#### Error bars

The first-order calculation was repeated with a supercell of 1156 atoms, a mesh of 12×4×4 and strains of ±1.0%. Its lowest mode is 0.36 THz. At 300 K the two runs give the following.

| Run | α along a (10⁻⁶/K) | along b | along c | α volume | γ = αBV/Cv | Static B (GPa) | Cp (J/(K mol of atoms)) | Entropy (J/(K mol of atoms)) |
| --- | --- | --- | --- | --- | --- | --- | --- | --- |
| Main | 8.01 | 8.26 | 8.27 | 24.52 | 2.34 | 247.43 | 24.39 | 37.31 |
| Repeated | 8.02 | 8.26 | 8.25 | 24.52 | 2.34 | 247.57 | 24.39 | 37.31 |

The fit over volume was repeated without an outer volume.

| Fit | B (GPa) | α volume (10⁻⁶/K) |
| --- | --- | --- |
| All volumes | 235.69 | 25.90 |
| Without the smallest | 236.07 | 25.87 |
| Without the largest | 235.61 | 25.91 |

The potential was tested against r²SCAN+rVV10 (with parallel spins, and U = 2.60 eV on Gd, from the calculation of U) in a cell of 34 atoms of ordering F3-8, at rest and with every atom moved at random by about 0.06 Å along each axis, one way and then the opposite way. The part of the forces that changes sign is harmonic, and the part that keeps its sign is anharmonic.

| Part | DFT's rms force (eV/Å) | The potential's over DFT's, by least squares | Rms miss |
| --- | --- | --- | --- |
| Harmonic | 0.8953 | 1.00 | 4% |
| Anharmonic | 0.2063 | 0.95 | 8% |

Scaling each set of constants to match DFT gives a further row. The expansion goes as the cubic constants over the square of the harmonic ones, γ as their plain ratio, B as the harmonic ones, and the entropy as −1.5R times their logarithm.

| Value | Source | Arithmetic | Change |
| --- | --- | --- | --- |
| Volume expansion, first order (10⁻⁶/K) | supercell, mesh and strain | 24.52 − 24.52 | 0.00 |
| Volume expansion, first order (10⁻⁶/K) | the two theories | 25.90 − 24.52 | 1.38 |
| Volume expansion, first order (10⁻⁶/K) | the potential against DFT | 24.52 × (1.00²/0.95 − 1) | 1.29 |
| Volume expansion, quasi-harmonic over volume (10⁻⁶/K) | the two theories | 24.52 − 25.90 | −1.38 |
| Volume expansion, quasi-harmonic over volume (10⁻⁶/K) | the fit's range | 25.87 − 25.90 | −0.03 |
| Volume expansion, quasi-harmonic over volume (10⁻⁶/K) | the potential against DFT | 25.90 × (1.00²/0.95 − 1) | 1.36 |
| Grüneisen parameter, αBV/Cv | supercell, mesh and strain | 2.34 − 2.34 | 0.00 |
| Grüneisen parameter, αBV/Cv | the two theories | 1.38 × 0.0954, which is BV/Cv in 10⁶ K | 0.13 |
| Grüneisen parameter, αBV/Cv | the potential against DFT | 2.34 × (1.00/0.95 − 1) | 0.12 |
| Cp (J/(K mol of atoms)) | supercell, mesh and strain | 24.39 − 24.39 | 0.00 |
| Cp (J/(K mol of atoms)) | the expansion's bar | 2 × 1.89/24.52 × 0.41, which is Cp − Cv | 0.06 |
| Vibrational entropy (J/(K mol of atoms)) | supercell, mesh and strain | 37.31 − 37.31 | 0.00 |
| Vibrational entropy (J/(K mol of atoms)) | the potential against DFT | 1.5R × ln 1.00 | 0.00 |
| Static bulk modulus (GPa) | supercell, mesh and strain | 247.57 − 247.43 | 0.14 |
| Static bulk modulus (GPa) | the potential against DFT | 247.43 × (1/1.00 − 1) | 0.00 |
| Bulk modulus, quasi-harmonic over volume (GPa) | the fit's range | 236.07 − 235.69 | 0.38 |
| Bulk modulus, quasi-harmonic over volume (GPa) | the potential against DFT | 235.69 × (1/1.00 − 1) | 0.00 |

A value's bar is the root of the sum of the squares of its changes, and at least one in the last place that is printed.

### The polymorph's values

| At 300 K | Value | Error bar | The bar covers | Spread among orderings |
| --- | --- | --- | --- | --- |
| Volume expansion, first order (10⁻⁶/K) | 24.4 | ±1.9 | supercell, mesh and strain; the two theories; the potential against DFT | 0.1 |
| Volume expansion, quasi-harmonic over volume (10⁻⁶/K) | 25.8 | ±1.9 | the two theories; the fit's range; the potential against DFT | 0.1 |
| Grüneisen parameter, αBV/Cv | 2.33 | ±0.17 | supercell, mesh and strain; the two theories; the potential against DFT | 0.01 |
| Cp (J/(K mol of atoms)) | 24.37 | ±0.06 | supercell, mesh and strain; the expansion's bar | 0.01 |
| Vibrational entropy (J/(K mol of atoms)) | 37.24 | ±0.07 | supercell, mesh and strain; the potential against DFT | 0.06 |
| Static bulk modulus (GPa) | 247.3 | ±1.6 | supercell, mesh and strain; the potential against DFT | 0.1 |
| Bulk modulus, quasi-harmonic over volume (GPa) | 235.6 | ±1.6 | the fit's range; the potential against DFT | 0.1 |
| Cp (J/(g K)) | 0.143 | ±0.001 | supercell, mesh and strain; the expansion's bar | 0.000 |
| Debye temperature of the hot limit, from the mean square frequency (K) | 270 | not calculated | nothing | 1 |

The linear expansion of ordering F3-1 at 300 K, to first order and in 10⁻⁶/K, is:

| Run | Along a | Along b | Along c | Least principal value | Middle | Greatest |
| --- | --- | --- | --- | --- | --- | --- |
| Main | 8.2 | 8.7 | 7.5 | 7.5 | 8.2 | 8.7 |
| Repeated with other settings | 8.2 | 8.7 | 7.6 | 7.5 | 8.2 | 8.7 |

Each error bar is the weighted mean of the orderings' own. No bar covers anharmonicity beyond the quasi-harmonic level or the functional's error. The test against DFT enters only as overall ratios of the forces in a fixed cell, and strains nothing, so the potential's error can be far over these bars, most of all in the bulk modulus. The potential has no spins, so magnetic order, its heat capacity and its coupling to the lattice are left out. Values above room temperature assume that the phase survives. The electrons' heat capacity is left out.

## Thermal conductivity of the lattice of polymorph F3

The phonons here are calculated in the learned interatomic potential that was used for the structure search.

Phonons carry heat in two ways. Each mode travels as a particle until it is scattered, which gives κ = Σ c·v·v·τ/V from its heat capacity c, group velocity v and lifetime τ. Where branches lie closer together than their widths, heat also passes between them like a wave. That second part, the coherence, comes from the terms of the Green–Kubo formula that join two different branches at one wave vector, each weighted by a Lorentzian of their difference in frequency with the sum of their widths. It is negligible in simple crystals, but its share grows with temperature, and it can dominate in large or soft cells. Both need the modes' widths, and so the cubic part of the energy.

Polymorph F3 is an ensemble of orderings. The values are for ordering F3-1 (Pm, 34 atoms) and ordering F3-8 (Pm, 34 atoms), which stand for 61% and 38% of its weight at 300 K, each for itself and for any uncalculated orderings that are assigned to it. Its values are their averages with those weights, scaled to add up to one, at every temperature, and a spread is their weighted standard deviation. Each is a periodic ordering, so disorder within a crystal isn't included.

### Ordering F3-1

The structure (34 atoms in the primitive cell) is at rest in the potential, and its harmonic constants come from a supercell of 2686 atoms.

#### How anharmonic it is

Six supercells were drawn at each temperature from the harmonic phonons' own distribution of displacements, with zero-point motion and without modes under 0.3 THz. The measure is the rms of the force that the harmonic constants miss, over the rms of the whole force. The test's supercell is smaller than the phonons', and has harmonic constants of its own. Perturbation theory is taken here to be rough where that passes 0.4.

| T (K) | All atoms | Tc | Gd | Pt |
| --- | --- | --- | --- | --- |
| 100 | 0.111 | 0.121 | 0.070 | 0.110 |
| 300 | 0.173 | 0.192 | 0.113 | 0.171 |
| 600 | 0.246 | 0.259 | 0.142 | 0.250 |

#### Third-order force constants

Each atom of the primitive cell was moved by ±0.03 Å along each axis, together with each atom within 5.39 Å of it, in a supercell of 136 atoms. That took 52,776 supercells. From the force F on a third atom, Φ = −[F(+,+) − F(+,−) − F(−,+) + F(−,−)]/(4h²), where h is the step. The constants were kept for the 31,018 ordered sets of three atoms, the first in the primitive cell, that all lie within that range of one another. They should not depend on the order of the three, and averaging over the orders changed them by 0.94%. They should also sum to zero over any one atom, since moving the whole crystal costs nothing. The cut-off breaks that rule slightly, and restoring it changed them by 3.34%.

#### Widths

A mode decays into two others, or merges with one, at a rate given by the golden rule, and its width is that rate over 2π. The sum runs over a mesh of 165 wave vectors, of which 48 are distinct, with tetrahedra for the conservation of energy. Natural isotopes add a width that doesn't depend on temperature. Widths here are full widths in THz, and a lifetime is τ = 1/(2π × width). These are the optical modes at Γ. The rule fails for a mode that is wider than its frequency, and overstates the isotopes' width in a flat branch.

| Mode | THz | Width at 100 K | 300 K | 600 K | From isotopes | Lifetime at 300 K (ps) |
| --- | --- | --- | --- | --- | --- | --- |
| 4 | 1.64 | 0.0060 | 0.0226 | 0.0463 | 0.0000 | 7.04 |
| 5 | 1.73 | 0.0066 | 0.0249 | 0.0509 | 0.0000 | 6.39 |
| 6 | 1.77 | 0.0061 | 0.0232 | 0.0475 | 0.0000 | 6.86 |
| 7 | 2.05 | 0.0066 | 0.0264 | 0.0544 | 0.0000 | 6.02 |
| 8 | 2.08 | 0.0070 | 0.0260 | 0.0532 | 0.0001 | 6.10 |
| 9 | 2.11 | 0.0060 | 0.0226 | 0.0463 | 0.0000 | 7.02 |
| 10 | 2.20 | 0.0069 | 0.0262 | 0.0537 | 0.0000 | 6.06 |
| 11 | 2.29 | 0.0077 | 0.0294 | 0.0601 | 0.0001 | 5.41 |
| 12 | 2.43 | 0.0075 | 0.0284 | 0.0581 | 0.0001 | 5.59 |
| 13 | 2.49 | 0.0084 | 0.0314 | 0.0642 | 0.0001 | 5.06 |
| 14 | 2.57 | 0.0074 | 0.0274 | 0.0560 | 0.0002 | 5.77 |
| 15 | 2.60 | 0.0073 | 0.0272 | 0.0555 | 0.0001 | 5.84 |
| 16 | 2.66 | 0.0078 | 0.0287 | 0.0586 | 0.0002 | 5.51 |
| 17 | 2.69 | 0.0062 | 0.0231 | 0.0471 | 0.0001 | 6.88 |
| 18 | 2.75 | 0.0066 | 0.0244 | 0.0498 | 0.0002 | 6.48 |
| 19 | 2.79 | 0.0056 | 0.0201 | 0.0410 | 0.0001 | 7.86 |
| 20 | 2.82 | 0.0068 | 0.0250 | 0.0510 | 0.0002 | 6.33 |
| 21 | 2.86 | 0.0071 | 0.0265 | 0.0542 | 0.0001 | 5.97 |
| 22 | 2.93 | 0.0069 | 0.0259 | 0.0530 | 0.0002 | 6.10 |
| 23 | 3.00 | 0.0064 | 0.0238 | 0.0485 | 0.0001 | 6.67 |
| 24 | 3.03 | 0.0061 | 0.0226 | 0.0462 | 0.0002 | 6.98 |
| 25 | 3.11 | 0.0065 | 0.0235 | 0.0478 | 0.0002 | 6.74 |
| 26 | 3.15 | 0.0055 | 0.0202 | 0.0412 | 0.0002 | 7.81 |
| 27 | 3.17 | 0.0057 | 0.0208 | 0.0423 | 0.0002 | 7.59 |
| 28 | 3.20 | 0.0063 | 0.0235 | 0.0480 | 0.0003 | 6.70 |
| 29 | 3.25 | 0.0054 | 0.0197 | 0.0402 | 0.0002 | 8.02 |
| 30 | 3.26 | 0.0062 | 0.0226 | 0.0461 | 0.0002 | 7.00 |
| 31 | 3.33 | 0.0055 | 0.0201 | 0.0411 | 0.0003 | 7.78 |
| 32 | 3.35 | 0.0058 | 0.0209 | 0.0425 | 0.0002 | 7.56 |
| 33 | 3.35 | 0.0056 | 0.0202 | 0.0411 | 0.0002 | 7.81 |
| 34 | 3.41 | 0.0079 | 0.0294 | 0.0602 | 0.0002 | 5.38 |
| 35 | 3.42 | 0.0060 | 0.0216 | 0.0439 | 0.0002 | 7.30 |
| 36 | 3.49 | 0.0054 | 0.0195 | 0.0397 | 0.0003 | 8.05 |
| 37 | 3.51 | 0.0047 | 0.0160 | 0.0324 | 0.0002 | 9.85 |
| 38 | 3.55 | 0.0052 | 0.0182 | 0.0371 | 0.0002 | 8.62 |
| 39 | 3.58 | 0.0057 | 0.0207 | 0.0422 | 0.0003 | 7.57 |
| 40 | 3.62 | 0.0051 | 0.0176 | 0.0358 | 0.0002 | 8.91 |
| 41 | 3.68 | 0.0072 | 0.0252 | 0.0512 | 0.0003 | 6.24 |
| 42 | 3.68 | 0.0051 | 0.0182 | 0.0370 | 0.0002 | 8.65 |
| 43 | 3.78 | 0.0052 | 0.0174 | 0.0352 | 0.0002 | 9.03 |
| 44 | 3.79 | 0.0054 | 0.0188 | 0.0382 | 0.0004 | 8.32 |
| 45 | 3.83 | 0.0064 | 0.0226 | 0.0460 | 0.0002 | 6.98 |
| 46 | 3.87 | 0.0049 | 0.0166 | 0.0336 | 0.0002 | 9.45 |
| 47 | 3.94 | 0.0045 | 0.0154 | 0.0313 | 0.0002 | 10.2 |
| 48 | 3.97 | 0.0062 | 0.0199 | 0.0401 | 0.0003 | 7.88 |
| 49 | 4.01 | 0.0045 | 0.0143 | 0.0289 | 0.0002 | 10.9 |
| 50 | 4.04 | 0.0060 | 0.0194 | 0.0391 | 0.0003 | 8.10 |
| 51 | 4.08 | 0.0055 | 0.0173 | 0.0349 | 0.0002 | 9.08 |
| 52 | 4.13 | 0.0063 | 0.0212 | 0.0429 | 0.0003 | 7.39 |
| 53 | 4.15 | 0.0070 | 0.0223 | 0.0449 | 0.0002 | 7.09 |
| 54 | 4.26 | 0.0078 | 0.0234 | 0.0469 | 0.0002 | 6.74 |
| 55 | 4.27 | 0.0059 | 0.0181 | 0.0363 | 0.0003 | 8.67 |
| 56 | 4.30 | 0.0066 | 0.0205 | 0.0412 | 0.0003 | 7.65 |
| 57 | 4.30 | 0.0076 | 0.0237 | 0.0476 | 0.0003 | 6.65 |
| 58 | 4.39 | 0.0102 | 0.0304 | 0.0608 | 0.0003 | 5.18 |
| 59 | 4.42 | 0.0083 | 0.0242 | 0.0482 | 0.0005 | 6.46 |
| 60 | 4.43 | 0.0097 | 0.0284 | 0.0567 | 0.0002 | 5.55 |
| 61 | 4.45 | 0.0073 | 0.0217 | 0.0434 | 0.0004 | 7.21 |
| 62 | 4.47 | 0.0086 | 0.0251 | 0.0500 | 0.0002 | 6.31 |
| 63 | 4.51 | 0.0074 | 0.0220 | 0.0439 | 0.0003 | 7.15 |
| 64 | 4.62 | 0.0123 | 0.0360 | 0.0719 | 0.0004 | 4.37 |
| 65 | 4.66 | 0.0114 | 0.0325 | 0.0647 | 0.0003 | 4.86 |
| 66 | 4.66 | 0.0101 | 0.0291 | 0.0580 | 0.0003 | 5.42 |
| 67 | 4.73 | 0.0162 | 0.0457 | 0.0908 | 0.0002 | 3.47 |
| 68 | 4.79 | 0.0115 | 0.0323 | 0.0642 | 0.0004 | 4.86 |
| 69 | 4.80 | 0.0133 | 0.0377 | 0.0751 | 0.0004 | 4.17 |
| 70 | 4.90 | 0.0150 | 0.0423 | 0.0840 | 0.0002 | 3.75 |
| 71 | 4.91 | 0.0119 | 0.0338 | 0.0672 | 0.0003 | 4.67 |
| 72 | 4.93 | 0.0189 | 0.0522 | 0.1035 | 0.0006 | 3.02 |
| 73 | 4.94 | 0.0126 | 0.0362 | 0.0721 | 0.0002 | 4.38 |
| 74 | 4.99 | 0.0147 | 0.0408 | 0.0810 | 0.0005 | 3.86 |
| 75 | 5.05 | 0.0210 | 0.0576 | 0.1141 | 0.0014 | 2.70 |
| 76 | 5.09 | 0.0148 | 0.0412 | 0.0817 | 0.0011 | 3.77 |
| 77 | 5.18 | 0.0173 | 0.0475 | 0.0942 | 0.0013 | 3.26 |
| 78 | 5.20 | 0.0161 | 0.0440 | 0.0873 | 0.0007 | 3.56 |
| 79 | 5.23 | 0.0179 | 0.0499 | 0.0990 | 0.0004 | 3.17 |
| 80 | 5.25 | 0.0163 | 0.0447 | 0.0885 | 0.0007 | 3.51 |
| 81 | 5.37 | 0.0149 | 0.0405 | 0.0801 | 0.0050 | 3.50 |
| 82 | 5.44 | 0.0240 | 0.0652 | 0.1290 | 0.0003 | 2.43 |
| 83 | 5.48 | 0.0163 | 0.0441 | 0.0873 | 0.0098 | 2.95 |
| 84 | 5.49 | 0.0194 | 0.0538 | 0.1067 | 0.0001 | 2.96 |
| 85 | 5.52 | 0.0220 | 0.0592 | 0.1171 | 0.0033 | 2.55 |
| 86 | 5.63 | 0.0185 | 0.0498 | 0.0984 | 0.0032 | 3.00 |
| 87 | 5.72 | 0.0180 | 0.0484 | 0.0957 | 0.0004 | 3.26 |
| 88 | 5.74 | 0.0163 | 0.0436 | 0.0861 | 0.0028 | 3.43 |
| 89 | 5.76 | 0.0250 | 0.0671 | 0.1328 | 0.0005 | 2.35 |
| 90 | 5.81 | 0.0314 | 0.0837 | 0.1653 | 0.0003 | 1.90 |
| 91 | 5.94 | 0.0232 | 0.0615 | 0.1214 | 0.0000 | 2.59 |
| 92 | 5.94 | 0.0229 | 0.0607 | 0.1200 | 0.0000 | 2.62 |
| 93 | 6.10 | 0.0343 | 0.0902 | 0.1780 | 0.0001 | 1.76 |
| 94 | 6.22 | 0.0233 | 0.0614 | 0.1211 | 0.0001 | 2.59 |
| 95 | 6.25 | 0.0215 | 0.0563 | 0.1109 | 0.0000 | 2.83 |
| 96 | 6.35 | 0.0226 | 0.0591 | 0.1165 | 0.0002 | 2.68 |
| 97 | 6.35 | 0.0220 | 0.0575 | 0.1133 | 0.0003 | 2.75 |
| 98 | 6.51 | 0.0207 | 0.0538 | 0.1060 | 0.0001 | 2.95 |
| 99 | 6.74 | 0.0255 | 0.0659 | 0.1297 | 0.0000 | 2.41 |
| 100 | 6.82 | 0.0229 | 0.0587 | 0.1155 | 0.0000 | 2.71 |
| 101 | 6.92 | 0.0399 | 0.1020 | 0.2005 | 0.0001 | 1.56 |
| 102 | 7.28 | 0.0300 | 0.0762 | 0.1496 | 0.0000 | 2.09 |

Over the whole mesh at 300 K, with the branches numbered by frequency and the means weighted by heat capacity:

| Branch | Mean THz | Heat capacity (kJ/(m³ K)) | Mean speed (km/s) | Mean width (THz) | Particle conductivity (mW/(m K)) |
| --- | --- | --- | --- | --- | --- |
| 1 | 1.44 | 26.2 | 1.384 | 0.0172 | 377.2 |
| 2 | 1.56 | 26.1 | 1.404 | 0.0190 | 323.3 |
| 3 | 1.72 | 26.1 | 1.377 | 0.0206 | 506.4 |
| 4 | 1.85 | 26.3 | 1.113 | 0.0230 | 119.7 |
| 5 | 1.96 | 26.2 | 1.076 | 0.0236 | 184.6 |
| 6 | 2.06 | 26.2 | 0.893 | 0.0247 | 80.0 |
| 7 | 2.14 | 26.2 | 0.887 | 0.0247 | 97.3 |
| 8 | 2.22 | 26.2 | 0.789 | 0.0254 | 47.9 |
| 9 | 2.30 | 26.2 | 0.794 | 0.0254 | 68.9 |
| 10 | 2.36 | 26.1 | 0.757 | 0.0259 | 67.8 |
| 11 | 2.42 | 26.1 | 0.654 | 0.0264 | 40.9 |
| 12 | 2.48 | 26.1 | 0.475 | 0.0270 | 18.6 |
| 13 | 2.54 | 26.1 | 0.442 | 0.0264 | 15.7 |
| 14 | 2.59 | 26.1 | 0.434 | 0.0267 | 13.5 |
| 15 | 2.64 | 26.1 | 0.388 | 0.0262 | 10.7 |
| 16 | 2.69 | 26.0 | 0.397 | 0.0264 | 12.2 |
| 17 | 2.72 | 26.0 | 0.349 | 0.0269 | 9.4 |
| 18 | 2.77 | 26.0 | 0.380 | 0.0263 | 10.3 |
| 19 | 2.81 | 26.0 | 0.335 | 0.0261 | 8.3 |
| 20 | 2.85 | 26.0 | 0.347 | 0.0257 | 9.1 |
| 21 | 2.89 | 26.0 | 0.333 | 0.0256 | 8.0 |
| 22 | 2.92 | 26.0 | 0.253 | 0.0255 | 4.2 |
| 23 | 2.96 | 26.0 | 0.295 | 0.0250 | 6.5 |
| 24 | 3.00 | 25.9 | 0.271 | 0.0244 | 5.7 |
| 25 | 3.04 | 25.9 | 0.274 | 0.0240 | 5.9 |
| 26 | 3.08 | 25.9 | 0.224 | 0.0233 | 3.7 |
| 27 | 3.11 | 25.9 | 0.227 | 0.0229 | 3.9 |
| 28 | 3.14 | 25.9 | 0.196 | 0.0226 | 3.2 |
| 29 | 3.18 | 25.9 | 0.249 | 0.0220 | 4.9 |
| 30 | 3.22 | 25.9 | 0.265 | 0.0217 | 5.4 |
| 31 | 3.25 | 25.9 | 0.245 | 0.0211 | 4.9 |
| 32 | 3.29 | 25.8 | 0.248 | 0.0206 | 5.0 |
| 33 | 3.33 | 25.8 | 0.234 | 0.0207 | 4.2 |
| 34 | 3.37 | 25.8 | 0.229 | 0.0204 | 4.4 |
| 35 | 3.41 | 25.8 | 0.216 | 0.0199 | 3.9 |
| 36 | 3.44 | 25.8 | 0.261 | 0.0198 | 5.6 |
| 37 | 3.48 | 25.8 | 0.227 | 0.0190 | 5.4 |
| 38 | 3.51 | 25.8 | 0.204 | 0.0195 | 3.7 |
| 39 | 3.54 | 25.8 | 0.267 | 0.0192 | 6.3 |
| 40 | 3.58 | 25.7 | 0.221 | 0.0183 | 4.6 |
| 41 | 3.62 | 25.7 | 0.236 | 0.0188 | 5.3 |
| 42 | 3.65 | 25.7 | 0.271 | 0.0185 | 6.6 |
| 43 | 3.69 | 25.7 | 0.277 | 0.0187 | 6.7 |
| 44 | 3.73 | 25.7 | 0.269 | 0.0182 | 6.8 |
| 45 | 3.77 | 25.7 | 0.260 | 0.0183 | 6.2 |
| 46 | 3.82 | 25.6 | 0.261 | 0.0186 | 6.2 |
| 47 | 3.86 | 25.6 | 0.222 | 0.0175 | 4.8 |
| 48 | 3.91 | 25.6 | 0.216 | 0.0180 | 4.6 |
| 49 | 3.95 | 25.6 | 0.235 | 0.0185 | 5.0 |
| 50 | 3.99 | 25.6 | 0.237 | 0.0190 | 4.9 |
| 51 | 4.04 | 25.5 | 0.265 | 0.0194 | 6.1 |
| 52 | 4.08 | 25.5 | 0.219 | 0.0204 | 4.1 |
| 53 | 4.13 | 25.5 | 0.217 | 0.0207 | 3.7 |
| 54 | 4.18 | 25.5 | 0.244 | 0.0207 | 4.4 |
| 55 | 4.22 | 25.5 | 0.218 | 0.0215 | 3.9 |
| 56 | 4.26 | 25.4 | 0.240 | 0.0219 | 4.5 |
| 57 | 4.31 | 25.4 | 0.225 | 0.0228 | 3.6 |
| 58 | 4.36 | 25.4 | 0.232 | 0.0242 | 3.7 |
| 59 | 4.41 | 25.4 | 0.165 | 0.0262 | 1.9 |
| 60 | 4.45 | 25.4 | 0.207 | 0.0270 | 2.5 |
| 61 | 4.49 | 25.3 | 0.220 | 0.0280 | 2.8 |
| 62 | 4.54 | 25.3 | 0.238 | 0.0294 | 3.1 |
| 63 | 4.59 | 25.3 | 0.239 | 0.0308 | 3.2 |
| 64 | 4.64 | 25.3 | 0.195 | 0.0333 | 1.9 |
| 65 | 4.69 | 25.2 | 0.181 | 0.0345 | 1.5 |
| 66 | 4.74 | 25.2 | 0.177 | 0.0371 | 1.4 |
| 67 | 4.79 | 25.2 | 0.196 | 0.0387 | 1.7 |
| 68 | 4.83 | 25.2 | 0.188 | 0.0399 | 1.4 |
| 69 | 4.87 | 25.1 | 0.221 | 0.0423 | 1.8 |
| 70 | 4.92 | 25.1 | 0.226 | 0.0421 | 1.9 |
| 71 | 4.96 | 25.1 | 0.171 | 0.0427 | 1.1 |
| 72 | 5.00 | 25.1 | 0.187 | 0.0464 | 1.3 |
| 73 | 5.04 | 25.1 | 0.182 | 0.0459 | 1.1 |
| 74 | 5.08 | 25.0 | 0.173 | 0.0494 | 1.0 |
| 75 | 5.12 | 25.0 | 0.164 | 0.0490 | 0.9 |
| 76 | 5.17 | 25.0 | 0.181 | 0.0463 | 1.2 |
| 77 | 5.23 | 25.0 | 0.135 | 0.0465 | 0.6 |
| 78 | 5.27 | 24.9 | 0.178 | 0.0453 | 1.1 |
| 79 | 5.32 | 24.9 | 0.155 | 0.0485 | 0.8 |
| 80 | 5.35 | 24.9 | 0.146 | 0.0505 | 0.7 |
| 81 | 5.39 | 24.9 | 0.126 | 0.0511 | 0.5 |
| 82 | 5.43 | 24.8 | 0.139 | 0.0523 | 0.7 |
| 83 | 5.47 | 24.8 | 0.167 | 0.0512 | 0.9 |
| 84 | 5.52 | 24.8 | 0.144 | 0.0527 | 0.7 |
| 85 | 5.57 | 24.8 | 0.109 | 0.0574 | 0.4 |
| 86 | 5.64 | 24.7 | 0.093 | 0.0609 | 0.2 |
| 87 | 5.70 | 24.7 | 0.148 | 0.0598 | 0.6 |
| 88 | 5.76 | 24.7 | 0.094 | 0.0650 | 0.2 |
| 89 | 5.80 | 24.6 | 0.077 | 0.0659 | 0.2 |
| 90 | 5.85 | 24.6 | 0.171 | 0.0691 | 0.8 |
| 91 | 5.91 | 24.6 | 0.133 | 0.0667 | 0.5 |
| 92 | 6.01 | 24.5 | 0.230 | 0.0746 | 1.1 |
| 93 | 6.14 | 24.4 | 0.148 | 0.0696 | 0.6 |
| 94 | 6.21 | 24.4 | 0.101 | 0.0657 | 0.3 |
| 95 | 6.32 | 24.3 | 0.086 | 0.0646 | 0.3 |
| 96 | 6.39 | 24.3 | 0.097 | 0.0646 | 0.3 |
| 97 | 6.44 | 24.2 | 0.136 | 0.0696 | 0.5 |
| 98 | 6.52 | 24.2 | 0.047 | 0.0682 | 0.1 |
| 99 | 6.72 | 24.0 | 0.102 | 0.0748 | 0.2 |
| 100 | 6.84 | 24.0 | 0.078 | 0.0889 | 0.1 |
| 101 | 6.96 | 23.9 | 0.158 | 0.0675 | 0.9 |
| 102 | 7.24 | 23.7 | 0.069 | 0.0726 | 0.1 |

The heat capacity comes to 2.59 MJ/(m³ K), and the last column to 2.26 W/(m K). The mean mode moves at 0.31 km/s and has a width of 0.035 THz, against a mean spacing between branches of 7.28/102 = 0.071 THz. Weighted by the particle conductivity, the median speed is 2.14 km/s, the median lifetime 12 ps and the median mean free path 28 nm.

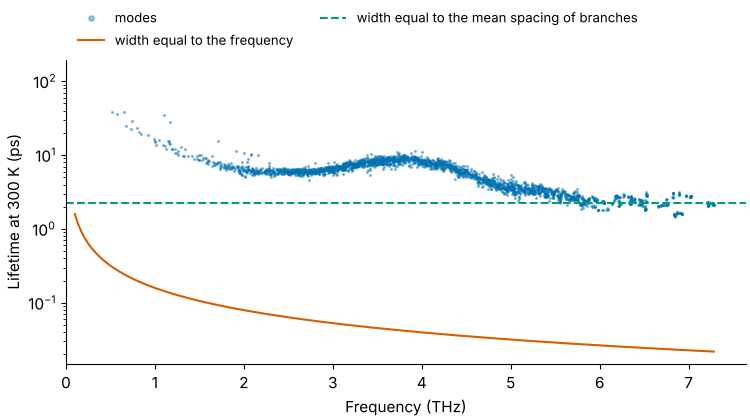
The lifetimes at 300 K of 2,500 modes of ordering F3-1, picked at random from the mesh's distinct wave vectors. Modes below the dashed line overlap their neighbours, as do some above it where branches crowd. Below the solid line a mode would hardly oscillate, and none of those drawn lies there.

#### The conductivity

Conductivities are in W/(m K). x, y and z are the Cartesian axes in which the conventional cell's unit vectors are a = (−1.000, 0.000, 0.000), b = (0.000, 1.000, 0.000), c = (0.339, 0.000, −0.941).

| T (K) | xx | yy | zz | yz | xz | xy | Mean as particles | Mean between branches | Mean in total | Width ÷ frequency, capped at 100%, mean by heat capacity |
| --- | --- | --- | --- | --- | --- | --- | --- | --- | --- | --- |
| 50 | 23.764 | 29.763 | 21.502 | 0.000 | 1.333 | 0.000 | 24.980 | 0.030 | 25.010 | 0.1% |
| 100 | 7.672 | 9.635 | 6.953 | 0.000 | 0.391 | 0.000 | 7.962 | 0.125 | 8.087 | 0.3% |
| 150 | 4.740 | 5.963 | 4.302 | 0.000 | 0.240 | 0.000 | 4.804 | 0.197 | 5.002 | 0.4% |
| 200 | 3.528 | 4.434 | 3.208 | 0.000 | 0.179 | 0.000 | 3.476 | 0.248 | 3.723 | 0.5% |
| 300 | 2.440 | 3.048 | 2.227 | 0.000 | 0.126 | 0.000 | 2.258 | 0.314 | 2.572 | 0.8% |
| 400 | 1.932 | 2.394 | 1.771 | 0.000 | 0.100 | 0.000 | 1.678 | 0.354 | 2.032 | 1.1% |
| 500 | 1.637 | 2.011 | 1.506 | 0.000 | 0.085 | 0.000 | 1.337 | 0.381 | 1.718 | 1.4% |
| 600 | 1.443 | 1.757 | 1.332 | 0.000 | 0.075 | 0.000 | 1.112 | 0.399 | 1.511 | 1.7% |
| 750 | 1.250 | 1.505 | 1.160 | 0.000 | 0.065 | 0.000 | 0.888 | 0.417 | 1.305 | 2.1% |
| 900 | 1.121 | 1.335 | 1.045 | 0.000 | 0.057 | 0.000 | 0.739 | 0.428 | 1.167 | 2.5% |

At 300 K the principal values are 2.17, 2.50 and 3.05, and the terms between branches give 12% of the mean. From 300 to 600 K the mean goes as T to the power −0.77, where particles with a classical heat capacity would give −1. The value at 50 K hangs on few modes, and is the least sure.

With the heat capacity C, the mean conductivity gives the diffusivity κ/C, which sets how fast a change of temperature spreads, and the effusivity √(κC), which sets how much heat a surface takes up.

| T (K) | κ (W/(m K)) | C (MJ/(m³ K)) | Diffusivity (mm²/s) | Effusivity (W √s/(m² K)) |
| --- | --- | --- | --- | --- |
| 100 | 8.09 | 1.94 | 4.17 | 3960 |
| 300 | 2.57 | 2.59 | 0.993 | 2580 |
| 600 | 1.51 | 2.67 | 0.566 | 2010 |

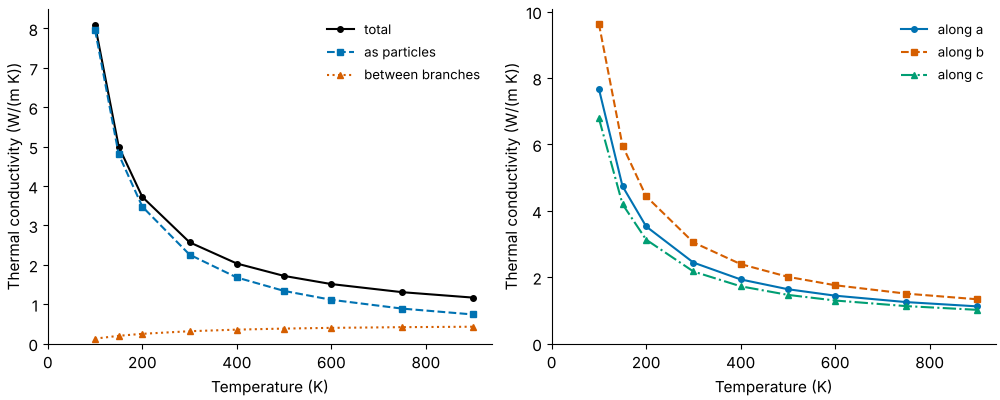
The lattice's thermal conductivity of ordering F3-1, from the first run (on a mesh, with Lorentzian lines), as the mean over directions with its two parts (left), and in total along the conventional cell's axes (right).

#### Which phonons carry it

| Frequency (THz) | Particle conductivity at 300 K (mW/(m K)) |
| --- | --- |
| 0.00 to 0.36 | 0.0 |
| 0.36 to 0.73 | 207.5 |
| 0.73 to 1.09 | 406.3 |
| 1.09 to 1.46 | 511.3 |
| 1.46 to 1.82 | 376.1 |
| 1.82 to 2.19 | 285.6 |
| 2.19 to 2.55 | 166.2 |
| 2.55 to 2.91 | 77.5 |
| 2.91 to 3.28 | 48.6 |
| 3.28 to 3.64 | 48.7 |
| 3.64 to 4.01 | 50.8 |
| 4.01 to 4.37 | 32.2 |
| 4.37 to 4.73 | 19.2 |
| 4.73 to 5.10 | 12.4 |
| 5.10 to 5.46 | 6.9 |
| 5.46 to 5.83 | 3.0 |
| 5.83 to 6.19 | 2.8 |
| 6.19 to 6.56 | 1.4 |
| 6.56 to 6.92 | 0.8 |
| 6.92 to 7.28 | 0.5 |

| Mean free path up to (nm) | Share of the particle conductivity |
| --- | --- |
| 0.48 | 0.2% |
| 0.96 | 1.1% |
| 1.9 | 4.3% |
| 3.9 | 12.1% |
| 7.7 | 21.8% |
| 15 | 35.9% |
| 31 | 52.9% |
| 62 | 71.7% |
| 124 | 88.7% |

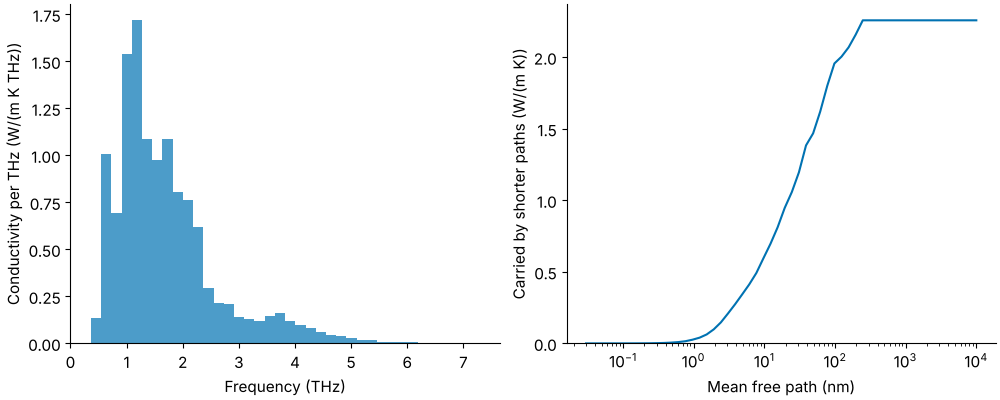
Which phonons of ordering F3-1 carry the particle part of the conductivity at 300 K, by frequency (left) and accumulated over mean free path (right). Half of it comes from under 1.5 THz, and half from paths shorter than 28 nm.

Walls a distance L apart add a rate of about v/L to each mode. This is the mean conductivity with them, taking the terms between branches as unchanged, beside that of an isotopically pure crystal.

| T (K) | Large crystal | L = 10 nm | L = 30 nm | L = 100 nm | L = 1,000 nm | No isotopes |
| --- | --- | --- | --- | --- | --- | --- |
| 100 | 8.09 | 1.31 | 2.41 | 4.06 | 6.96 | 8.14 |
| 300 | 2.57 | 1.09 | 1.52 | 1.99 | 2.47 | 2.58 |
| 600 | 1.51 | 0.920 | 1.14 | 1.33 | 1.49 | 1.51 |

#### Convergence

At 300 K, as means over directions in W/(m K):

| Run | Wave vectors | Range of the constants (Å) | As particles | Between branches | Total |
| --- | --- | --- | --- | --- | --- |
| Main | 165 | 5.39 | 2.258 | 0.314 | 2.572 |
| Coarser mesh | 48 | 5.39 | 1.646 | 0.356 | 2.002 |
| Coarser mesh and shorter range | 48 | 4.41 | 1.908 | 0.344 | 2.252 |

The bar below also uses the test against r²SCAN+rVV10 that was made for the thermal expansion, in which the potential's harmonic forces were 1.01 times DFT's, and its anharmonic ones 0.97 times.

The runs' differences give an error bar on the mean at 300 K. Where the finer mesh gives more, what a mesh misses is taken to go as its spacing. The particle part goes as the harmonic constants to the power 3.5, over the square of the cubic ones, and the coherence roughly as the root of the harmonic ones. Scaling each set to match DFT's forces gives the last two rows.

| Source | Arithmetic | Change (W/(m K)) |
| --- | --- | --- |
| Mesh, carried on to an endless one | (2.572 − 2.002)/(∛(165/48) − 1) | 1.119 |
| Range of the constants | 2.252 − 2.002 | 0.250 |
| The potential against DFT, in the particle part | 2.258 × (0.97²/1.01^3.5 − 1) | −0.206 |
| The potential against DFT, in the coherence | 0.314 × (1/√1.01 − 1) | −0.002 |

The root of the sum of their squares is 1.165 W/(m K).

A finite mesh misses the longest sound waves, and relaxation times treat collisions that keep the crystal momentum as if they resisted the flow. Both tend to make the value too low, and leaving out four-phonon scattering and defects makes it too high.

### Ordering F3-8

The structure (34 atoms in the primitive cell) is at rest in the potential, and its harmonic constants come from a supercell of 2686 atoms.

#### How anharmonic it is

Six supercells were drawn at each temperature from the harmonic phonons' own distribution of displacements, with zero-point motion and without modes under 0.3 THz. The measure is the rms of the force that the harmonic constants miss, over the rms of the whole force. The test's supercell is smaller than the phonons', and has harmonic constants of its own. Perturbation theory is taken here to be rough where that passes 0.4.

| T (K) | All atoms | Tc | Gd | Pt |
| --- | --- | --- | --- | --- |
| 100 | 0.117 | 0.129 | 0.079 | 0.115 |
| 300 | 0.176 | 0.194 | 0.120 | 0.173 |
| 600 | 0.250 | 0.257 | 0.167 | 0.254 |

#### Third-order force constants

Each atom of the primitive cell was moved by ±0.03 Å along each axis, together with each atom within 5.36 Å of it, in a supercell of 136 atoms. That took 52,704 supercells. From the force F on a third atom, Φ = −[F(+,+) − F(+,−) − F(−,+) + F(−,−)]/(4h²), where h is the step. The constants were kept for the 30,934 ordered sets of three atoms, the first in the primitive cell, that all lie within that range of one another. They should not depend on the order of the three, and averaging over the orders changed them by 0.95%. They should also sum to zero over any one atom, since moving the whole crystal costs nothing. The cut-off breaks that rule slightly, and restoring it changed them by 3.38%.

#### Widths

A mode decays into two others, or merges with one, at a rate given by the golden rule, and its width is that rate over 2π. The sum runs over a mesh of 165 wave vectors, of which 48 are distinct, with tetrahedra for the conservation of energy. Natural isotopes add a width that doesn't depend on temperature. Widths here are full widths in THz, and a lifetime is τ = 1/(2π × width). These are the optical modes at Γ. The rule fails for a mode that is wider than its frequency, and overstates the isotopes' width in a flat branch.

| Mode | THz | Width at 100 K | 300 K | 600 K | From isotopes | Lifetime at 300 K (ps) |
| --- | --- | --- | --- | --- | --- | --- |
| 4 | 1.63 | 0.0059 | 0.0224 | 0.0458 | 0.0000 | 7.11 |
| 5 | 1.74 | 0.0063 | 0.0240 | 0.0491 | 0.0000 | 6.63 |
| 6 | 1.76 | 0.0069 | 0.0258 | 0.0527 | 0.0000 | 6.17 |
| 7 | 2.05 | 0.0075 | 0.0298 | 0.0614 | 0.0000 | 5.33 |
| 8 | 2.07 | 0.0069 | 0.0256 | 0.0522 | 0.0000 | 6.22 |
| 9 | 2.11 | 0.0069 | 0.0259 | 0.0530 | 0.0000 | 6.14 |
| 10 | 2.21 | 0.0067 | 0.0254 | 0.0520 | 0.0000 | 6.26 |
| 11 | 2.29 | 0.0078 | 0.0295 | 0.0604 | 0.0001 | 5.38 |
| 12 | 2.42 | 0.0071 | 0.0268 | 0.0549 | 0.0001 | 5.92 |
| 13 | 2.50 | 0.0085 | 0.0317 | 0.0649 | 0.0001 | 5.00 |
| 14 | 2.61 | 0.0085 | 0.0317 | 0.0649 | 0.0001 | 5.01 |
| 15 | 2.62 | 0.0072 | 0.0266 | 0.0544 | 0.0001 | 5.95 |
| 16 | 2.67 | 0.0077 | 0.0282 | 0.0576 | 0.0002 | 5.60 |
| 17 | 2.69 | 0.0063 | 0.0236 | 0.0483 | 0.0001 | 6.71 |
| 18 | 2.70 | 0.0069 | 0.0256 | 0.0524 | 0.0002 | 6.17 |
| 19 | 2.78 | 0.0082 | 0.0303 | 0.0618 | 0.0002 | 5.23 |
| 20 | 2.82 | 0.0068 | 0.0251 | 0.0513 | 0.0001 | 6.31 |
| 21 | 2.83 | 0.0060 | 0.0219 | 0.0446 | 0.0002 | 7.22 |
| 22 | 2.94 | 0.0079 | 0.0296 | 0.0605 | 0.0002 | 5.35 |
| 23 | 2.99 | 0.0065 | 0.0242 | 0.0494 | 0.0002 | 6.53 |
| 24 | 3.01 | 0.0068 | 0.0249 | 0.0508 | 0.0002 | 6.33 |
| 25 | 3.03 | 0.0062 | 0.0228 | 0.0465 | 0.0002 | 6.94 |
| 26 | 3.13 | 0.0070 | 0.0257 | 0.0526 | 0.0002 | 6.13 |
| 27 | 3.17 | 0.0056 | 0.0208 | 0.0424 | 0.0002 | 7.60 |
| 28 | 3.22 | 0.0062 | 0.0226 | 0.0462 | 0.0002 | 6.97 |
| 29 | 3.25 | 0.0061 | 0.0221 | 0.0451 | 0.0002 | 7.14 |
| 30 | 3.27 | 0.0073 | 0.0268 | 0.0548 | 0.0002 | 5.88 |
| 31 | 3.30 | 0.0065 | 0.0238 | 0.0485 | 0.0003 | 6.62 |
| 32 | 3.33 | 0.0050 | 0.0179 | 0.0364 | 0.0003 | 8.77 |
| 33 | 3.34 | 0.0058 | 0.0207 | 0.0423 | 0.0003 | 7.58 |
| 34 | 3.38 | 0.0078 | 0.0292 | 0.0596 | 0.0002 | 5.42 |
| 35 | 3.44 | 0.0065 | 0.0234 | 0.0477 | 0.0003 | 6.72 |
| 36 | 3.46 | 0.0070 | 0.0254 | 0.0518 | 0.0003 | 6.19 |
| 37 | 3.53 | 0.0063 | 0.0227 | 0.0464 | 0.0002 | 6.93 |
| 38 | 3.53 | 0.0067 | 0.0244 | 0.0498 | 0.0003 | 6.45 |
| 39 | 3.60 | 0.0049 | 0.0168 | 0.0342 | 0.0003 | 9.28 |
| 40 | 3.65 | 0.0054 | 0.0190 | 0.0387 | 0.0003 | 8.26 |
| 41 | 3.66 | 0.0045 | 0.0156 | 0.0317 | 0.0003 | 10.0 |
| 42 | 3.74 | 0.0067 | 0.0220 | 0.0446 | 0.0003 | 7.14 |
| 43 | 3.74 | 0.0065 | 0.0227 | 0.0462 | 0.0003 | 6.92 |
| 44 | 3.74 | 0.0063 | 0.0221 | 0.0449 | 0.0003 | 7.12 |
| 45 | 3.83 | 0.0053 | 0.0181 | 0.0367 | 0.0003 | 8.63 |
| 46 | 3.85 | 0.0054 | 0.0185 | 0.0375 | 0.0004 | 8.43 |
| 47 | 3.87 | 0.0042 | 0.0140 | 0.0283 | 0.0003 | 11.1 |
| 48 | 3.93 | 0.0071 | 0.0235 | 0.0476 | 0.0003 | 6.67 |
| 49 | 3.98 | 0.0061 | 0.0204 | 0.0413 | 0.0002 | 7.72 |
| 50 | 4.07 | 0.0056 | 0.0181 | 0.0365 | 0.0002 | 8.71 |
| 51 | 4.09 | 0.0061 | 0.0197 | 0.0398 | 0.0003 | 7.95 |
| 52 | 4.10 | 0.0052 | 0.0168 | 0.0340 | 0.0004 | 9.22 |
| 53 | 4.15 | 0.0061 | 0.0193 | 0.0388 | 0.0003 | 8.13 |
| 54 | 4.19 | 0.0076 | 0.0240 | 0.0484 | 0.0001 | 6.58 |
| 55 | 4.24 | 0.0067 | 0.0211 | 0.0424 | 0.0002 | 7.48 |
| 56 | 4.27 | 0.0072 | 0.0219 | 0.0440 | 0.0002 | 7.19 |
| 57 | 4.28 | 0.0088 | 0.0261 | 0.0521 | 0.0002 | 6.07 |
| 58 | 4.30 | 0.0081 | 0.0245 | 0.0492 | 0.0004 | 6.38 |
| 59 | 4.35 | 0.0099 | 0.0292 | 0.0584 | 0.0003 | 5.39 |
| 60 | 4.41 | 0.0095 | 0.0275 | 0.0548 | 0.0003 | 5.74 |
| 61 | 4.43 | 0.0078 | 0.0228 | 0.0454 | 0.0005 | 6.85 |
| 62 | 4.49 | 0.0092 | 0.0269 | 0.0536 | 0.0003 | 5.86 |
| 63 | 4.56 | 0.0108 | 0.0321 | 0.0642 | 0.0002 | 4.93 |
| 64 | 4.58 | 0.0087 | 0.0257 | 0.0514 | 0.0002 | 6.14 |
| 65 | 4.58 | 0.0106 | 0.0311 | 0.0620 | 0.0002 | 5.09 |
| 66 | 4.63 | 0.0131 | 0.0382 | 0.0762 | 0.0002 | 4.15 |
| 67 | 4.68 | 0.0080 | 0.0235 | 0.0469 | 0.0005 | 6.64 |
| 68 | 4.69 | 0.0130 | 0.0369 | 0.0733 | 0.0002 | 4.29 |
| 69 | 4.79 | 0.0136 | 0.0390 | 0.0777 | 0.0003 | 4.05 |
| 70 | 4.85 | 0.0178 | 0.0494 | 0.0982 | 0.0003 | 3.20 |
| 71 | 4.88 | 0.0101 | 0.0281 | 0.0557 | 0.0003 | 5.60 |
| 72 | 4.89 | 0.0184 | 0.0508 | 0.1007 | 0.0003 | 3.12 |
| 73 | 4.92 | 0.0139 | 0.0398 | 0.0793 | 0.0003 | 3.97 |
| 74 | 4.99 | 0.0181 | 0.0499 | 0.0989 | 0.0007 | 3.15 |
| 75 | 5.01 | 0.0159 | 0.0440 | 0.0872 | 0.0007 | 3.56 |
| 76 | 5.04 | 0.0170 | 0.0467 | 0.0925 | 0.0007 | 3.36 |
| 77 | 5.14 | 0.0157 | 0.0430 | 0.0851 | 0.0010 | 3.62 |
| 78 | 5.16 | 0.0199 | 0.0548 | 0.1086 | 0.0017 | 2.82 |
| 79 | 5.20 | 0.0160 | 0.0440 | 0.0873 | 0.0018 | 3.47 |
| 80 | 5.31 | 0.0145 | 0.0405 | 0.0804 | 0.0001 | 3.93 |
| 81 | 5.37 | 0.0155 | 0.0420 | 0.0832 | 0.0077 | 3.20 |
| 82 | 5.43 | 0.0175 | 0.0474 | 0.0939 | 0.0083 | 2.86 |
| 83 | 5.48 | 0.0197 | 0.0531 | 0.1050 | 0.0052 | 2.73 |
| 84 | 5.54 | 0.0151 | 0.0408 | 0.0807 | 0.0003 | 3.87 |
| 85 | 5.58 | 0.0228 | 0.0614 | 0.1214 | 0.0039 | 2.44 |
| 86 | 5.59 | 0.0228 | 0.0617 | 0.1221 | 0.0004 | 2.56 |
| 87 | 5.62 | 0.0232 | 0.0623 | 0.1231 | 0.0006 | 2.53 |
| 88 | 5.64 | 0.0287 | 0.0772 | 0.1527 | 0.0002 | 2.06 |
| 89 | 5.71 | 0.0216 | 0.0576 | 0.1138 | 0.0045 | 2.57 |
| 90 | 5.79 | 0.0210 | 0.0564 | 0.1116 | 0.0000 | 2.82 |
| 91 | 5.84 | 0.0177 | 0.0474 | 0.0936 | 0.0001 | 3.35 |
| 92 | 5.96 | 0.0306 | 0.0810 | 0.1598 | 0.0001 | 1.96 |
| 93 | 6.03 | 0.0230 | 0.0606 | 0.1196 | 0.0000 | 2.62 |
| 94 | 6.08 | 0.0206 | 0.0543 | 0.1072 | 0.0001 | 2.92 |
| 95 | 6.16 | 0.0272 | 0.0715 | 0.1410 | 0.0000 | 2.23 |
| 96 | 6.26 | 0.0229 | 0.0600 | 0.1183 | 0.0001 | 2.65 |
| 97 | 6.44 | 0.0327 | 0.0851 | 0.1676 | 0.0003 | 1.86 |
| 98 | 6.47 | 0.0284 | 0.0738 | 0.1454 | 0.0000 | 2.15 |
| 99 | 6.57 | 0.0264 | 0.0684 | 0.1346 | 0.0003 | 2.32 |
| 100 | 6.66 | 0.0263 | 0.0679 | 0.1337 | 0.0002 | 2.34 |
| 101 | 6.81 | 0.0357 | 0.0919 | 0.1809 | 0.0000 | 1.73 |
| 102 | 6.99 | 0.0341 | 0.0871 | 0.1712 | 0.0003 | 1.82 |

Over the whole mesh at 300 K, with the branches numbered by frequency and the means weighted by heat capacity:

| Branch | Mean THz | Heat capacity (kJ/(m³ K)) | Mean speed (km/s) | Mean width (THz) | Particle conductivity (mW/(m K)) |
| --- | --- | --- | --- | --- | --- |
| 1 | 1.42 | 26.2 | 1.344 | 0.0178 | 359.0 |
| 2 | 1.54 | 26.1 | 1.362 | 0.0198 | 311.9 |
| 3 | 1.71 | 26.1 | 1.333 | 0.0214 | 493.9 |
| 4 | 1.85 | 26.3 | 1.099 | 0.0232 | 117.9 |
| 5 | 1.97 | 26.2 | 1.108 | 0.0237 | 178.2 |
| 6 | 2.06 | 26.2 | 0.887 | 0.0254 | 70.3 |
| 7 | 2.14 | 26.2 | 0.924 | 0.0253 | 101.3 |
| 8 | 2.21 | 26.2 | 0.759 | 0.0264 | 44.9 |
| 9 | 2.28 | 26.2 | 0.729 | 0.0265 | 51.0 |
| 10 | 2.34 | 26.1 | 0.806 | 0.0263 | 72.8 |
| 11 | 2.41 | 26.1 | 0.637 | 0.0273 | 34.9 |
| 12 | 2.47 | 26.1 | 0.473 | 0.0279 | 19.0 |
| 13 | 2.52 | 26.1 | 0.414 | 0.0278 | 14.5 |
| 14 | 2.57 | 26.1 | 0.451 | 0.0279 | 14.5 |
| 15 | 2.62 | 26.1 | 0.427 | 0.0273 | 13.2 |
| 16 | 2.67 | 26.1 | 0.433 | 0.0272 | 13.5 |
| 17 | 2.71 | 26.0 | 0.336 | 0.0267 | 7.5 |
| 18 | 2.76 | 26.0 | 0.355 | 0.0266 | 8.8 |
| 19 | 2.79 | 26.0 | 0.334 | 0.0261 | 8.2 |
| 20 | 2.83 | 26.0 | 0.319 | 0.0263 | 7.7 |
| 21 | 2.88 | 26.0 | 0.294 | 0.0261 | 6.3 |
| 22 | 2.92 | 26.0 | 0.269 | 0.0264 | 5.2 |
| 23 | 2.95 | 26.0 | 0.245 | 0.0257 | 4.3 |
| 24 | 2.99 | 26.0 | 0.275 | 0.0247 | 5.7 |
| 25 | 3.02 | 25.9 | 0.270 | 0.0247 | 5.3 |
| 26 | 3.06 | 25.9 | 0.240 | 0.0241 | 4.2 |
| 27 | 3.10 | 25.9 | 0.258 | 0.0234 | 5.3 |
| 28 | 3.14 | 25.9 | 0.222 | 0.0232 | 3.5 |
| 29 | 3.18 | 25.9 | 0.218 | 0.0230 | 3.5 |
| 30 | 3.21 | 25.9 | 0.226 | 0.0225 | 4.5 |
| 31 | 3.25 | 25.9 | 0.224 | 0.0223 | 3.7 |
| 32 | 3.29 | 25.8 | 0.231 | 0.0218 | 4.2 |
| 33 | 3.32 | 25.8 | 0.239 | 0.0213 | 4.3 |
| 34 | 3.36 | 25.8 | 0.240 | 0.0215 | 4.5 |
| 35 | 3.40 | 25.8 | 0.232 | 0.0211 | 4.9 |
| 36 | 3.43 | 25.8 | 0.227 | 0.0212 | 3.9 |
| 37 | 3.47 | 25.8 | 0.258 | 0.0212 | 5.0 |
| 38 | 3.50 | 25.8 | 0.273 | 0.0213 | 6.2 |
| 39 | 3.54 | 25.8 | 0.258 | 0.0205 | 5.1 |
| 40 | 3.58 | 25.7 | 0.229 | 0.0205 | 4.2 |
| 41 | 3.61 | 25.7 | 0.249 | 0.0200 | 5.7 |
| 42 | 3.65 | 25.7 | 0.244 | 0.0201 | 4.9 |
| 43 | 3.69 | 25.7 | 0.271 | 0.0201 | 5.8 |
| 44 | 3.72 | 25.7 | 0.297 | 0.0196 | 7.5 |
| 45 | 3.76 | 25.7 | 0.296 | 0.0195 | 7.1 |
| 46 | 3.80 | 25.6 | 0.250 | 0.0193 | 5.3 |
| 47 | 3.84 | 25.6 | 0.244 | 0.0191 | 5.1 |
| 48 | 3.88 | 25.6 | 0.275 | 0.0193 | 6.4 |
| 49 | 3.93 | 25.6 | 0.260 | 0.0193 | 6.2 |
| 50 | 3.97 | 25.6 | 0.243 | 0.0198 | 4.8 |
| 51 | 4.02 | 25.6 | 0.220 | 0.0199 | 4.1 |
| 52 | 4.06 | 25.5 | 0.229 | 0.0198 | 4.6 |
| 53 | 4.11 | 25.5 | 0.188 | 0.0206 | 2.9 |
| 54 | 4.14 | 25.5 | 0.191 | 0.0208 | 3.2 |
| 55 | 4.19 | 25.5 | 0.241 | 0.0226 | 4.2 |
| 56 | 4.24 | 25.5 | 0.220 | 0.0227 | 3.5 |
| 57 | 4.28 | 25.4 | 0.232 | 0.0228 | 4.2 |
| 58 | 4.33 | 25.4 | 0.221 | 0.0245 | 3.4 |
| 59 | 4.37 | 25.4 | 0.234 | 0.0251 | 3.6 |
| 60 | 4.43 | 25.4 | 0.230 | 0.0275 | 3.3 |
| 61 | 4.48 | 25.3 | 0.220 | 0.0292 | 2.7 |
| 62 | 4.53 | 25.3 | 0.237 | 0.0296 | 3.1 |
| 63 | 4.58 | 25.3 | 0.178 | 0.0298 | 1.9 |
| 64 | 4.62 | 25.3 | 0.194 | 0.0316 | 1.9 |
| 65 | 4.66 | 25.3 | 0.185 | 0.0331 | 1.8 |
| 66 | 4.71 | 25.2 | 0.199 | 0.0372 | 1.8 |
| 67 | 4.76 | 25.2 | 0.225 | 0.0383 | 2.0 |
| 68 | 4.80 | 25.2 | 0.214 | 0.0416 | 1.8 |
| 69 | 4.85 | 25.2 | 0.196 | 0.0424 | 1.4 |
| 70 | 4.89 | 25.1 | 0.241 | 0.0444 | 2.0 |
| 71 | 4.94 | 25.1 | 0.215 | 0.0466 | 1.6 |
| 72 | 4.99 | 25.1 | 0.218 | 0.0485 | 1.5 |
| 73 | 5.03 | 25.1 | 0.205 | 0.0470 | 1.5 |
| 74 | 5.07 | 25.0 | 0.175 | 0.0497 | 1.0 |
| 75 | 5.11 | 25.0 | 0.201 | 0.0494 | 1.3 |
| 76 | 5.15 | 25.0 | 0.206 | 0.0519 | 1.3 |
| 77 | 5.20 | 25.0 | 0.150 | 0.0519 | 0.7 |
| 78 | 5.24 | 25.0 | 0.197 | 0.0483 | 1.3 |
| 79 | 5.28 | 24.9 | 0.163 | 0.0497 | 0.9 |
| 80 | 5.35 | 24.9 | 0.139 | 0.0449 | 0.7 |
| 81 | 5.39 | 24.9 | 0.145 | 0.0492 | 0.7 |
| 82 | 5.44 | 24.8 | 0.125 | 0.0518 | 0.5 |
| 83 | 5.48 | 24.8 | 0.120 | 0.0553 | 0.4 |
| 84 | 5.54 | 24.8 | 0.109 | 0.0550 | 0.3 |
| 85 | 5.57 | 24.8 | 0.093 | 0.0584 | 0.2 |
| 86 | 5.60 | 24.7 | 0.096 | 0.0598 | 0.3 |
| 87 | 5.67 | 24.7 | 0.105 | 0.0665 | 0.3 |
| 88 | 5.74 | 24.7 | 0.180 | 0.0555 | 1.0 |
| 89 | 5.81 | 24.6 | 0.220 | 0.0720 | 1.3 |
| 90 | 5.87 | 24.6 | 0.181 | 0.0657 | 1.0 |
| 91 | 5.93 | 24.6 | 0.141 | 0.0674 | 0.5 |
| 92 | 5.97 | 24.5 | 0.097 | 0.0702 | 0.3 |
| 93 | 6.04 | 24.5 | 0.157 | 0.0707 | 0.6 |
| 94 | 6.09 | 24.5 | 0.112 | 0.0674 | 0.3 |
| 95 | 6.20 | 24.4 | 0.138 | 0.0697 | 0.5 |
| 96 | 6.34 | 24.3 | 0.122 | 0.0722 | 0.5 |
| 97 | 6.42 | 24.2 | 0.077 | 0.0836 | 0.1 |
| 98 | 6.47 | 24.2 | 0.076 | 0.0705 | 0.1 |
| 99 | 6.52 | 24.2 | 0.115 | 0.0685 | 0.3 |
| 100 | 6.69 | 24.1 | 0.074 | 0.0789 | 0.1 |
| 101 | 6.77 | 24.0 | 0.108 | 0.0916 | 0.2 |
| 102 | 6.95 | 23.9 | 0.146 | 0.0892 | 0.4 |

The heat capacity comes to 2.59 MJ/(m³ K), and the last column to 2.17 W/(m K). The mean mode moves at 0.31 km/s and has a width of 0.036 THz, against a mean spacing between branches of 7.02/102 = 0.069 THz. Weighted by the particle conductivity, the median speed is 2.11 km/s, the median lifetime 12 ps and the median mean free path 28 nm.

#### The conductivity

Conductivities are in W/(m K). x, y and z are the Cartesian axes in which the conventional cell's unit vectors are a = (−1.000, 0.000, 0.000), b = (0.000, 1.000, 0.000), c = (0.339, 0.000, −0.941).

| T (K) | xx | yy | zz | yz | xz | xy | Mean as particles | Mean between branches | Mean in total | Width ÷ frequency, capped at 100%, mean by heat capacity |
| --- | --- | --- | --- | --- | --- | --- | --- | --- | --- | --- |
| 50 | 22.608 | 28.347 | 20.850 | 0.000 | 1.003 | 0.000 | 23.900 | 0.035 | 23.935 | 0.1% |
| 100 | 7.343 | 9.191 | 6.814 | 0.000 | 0.257 | 0.000 | 7.648 | 0.135 | 7.783 | 0.3% |
| 150 | 4.554 | 5.698 | 4.237 | 0.000 | 0.149 | 0.000 | 4.623 | 0.207 | 4.830 | 0.4% |
| 200 | 3.399 | 4.243 | 3.169 | 0.000 | 0.107 | 0.000 | 3.346 | 0.257 | 3.604 | 0.6% |
| 300 | 2.361 | 2.921 | 2.209 | 0.000 | 0.073 | 0.000 | 2.175 | 0.322 | 2.497 | 0.9% |
| 400 | 1.876 | 2.297 | 1.761 | 0.000 | 0.058 | 0.000 | 1.617 | 0.361 | 1.978 | 1.1% |
| 500 | 1.594 | 1.932 | 1.501 | 0.000 | 0.049 | 0.000 | 1.288 | 0.387 | 1.676 | 1.4% |
| 600 | 1.409 | 1.691 | 1.330 | 0.000 | 0.044 | 0.000 | 1.071 | 0.405 | 1.477 | 1.7% |
| 750 | 1.225 | 1.450 | 1.160 | 0.000 | 0.039 | 0.000 | 0.856 | 0.423 | 1.278 | 2.2% |
| 900 | 1.102 | 1.290 | 1.046 | 0.000 | 0.035 | 0.000 | 0.712 | 0.433 | 1.146 | 2.6% |

At 300 K the principal values are 2.18, 2.39 and 2.92, and the terms between branches give 13% of the mean. From 300 to 600 K the mean goes as T to the power −0.76, where particles with a classical heat capacity would give −1. The value at 50 K hangs on few modes, and is the least sure.

With the heat capacity C, the mean conductivity gives the diffusivity κ/C, which sets how fast a change of temperature spreads, and the effusivity √(κC), which sets how much heat a surface takes up.

| T (K) | κ (W/(m K)) | C (MJ/(m³ K)) | Diffusivity (mm²/s) | Effusivity (W √s/(m² K)) |
| --- | --- | --- | --- | --- |
| 100 | 7.78 | 1.95 | 4.00 | 3890 |
| 300 | 2.50 | 2.59 | 0.963 | 2540 |
| 600 | 1.48 | 2.67 | 0.553 | 1990 |

#### Which phonons carry it

| Frequency (THz) | Particle conductivity at 300 K (mW/(m K)) |
| --- | --- |
| 0.00 to 0.35 | 0.0 |
| 0.35 to 0.70 | 182.0 |
| 0.70 to 1.05 | 428.0 |
| 1.05 to 1.40 | 387.1 |
| 1.40 to 1.76 | 401.0 |
| 1.76 to 2.11 | 274.9 |
| 2.11 to 2.46 | 179.7 |
| 2.46 to 2.81 | 83.4 |
| 2.81 to 3.16 | 47.2 |
| 3.16 to 3.51 | 43.2 |
| 3.51 to 3.86 | 50.9 |
| 3.86 to 4.21 | 36.9 |
| 4.21 to 4.56 | 24.7 |
| 4.56 to 4.92 | 14.1 |
| 4.92 to 5.27 | 10.2 |
| 5.27 to 5.62 | 4.0 |
| 5.62 to 5.97 | 4.4 |
| 5.97 to 6.32 | 1.8 |
| 6.32 to 6.67 | 0.7 |
| 6.67 to 7.02 | 0.6 |

| Mean free path up to (nm) | Share of the particle conductivity |
| --- | --- |
| 0.48 | 0.3% |
| 0.96 | 1.2% |
| 1.9 | 4.8% |
| 3.9 | 12.9% |
| 7.7 | 21.7% |
| 15 | 37.1% |
| 31 | 53.5% |
| 62 | 72.1% |
| 124 | 88.4% |

Walls a distance L apart add a rate of about v/L to each mode. This is the mean conductivity with them, taking the terms between branches as unchanged, beside that of an isotopically pure crystal.

| T (K) | Large crystal | L = 10 nm | L = 30 nm | L = 100 nm | L = 1,000 nm | No isotopes |
| --- | --- | --- | --- | --- | --- | --- |
| 100 | 7.78 | 1.31 | 2.37 | 3.95 | 6.71 | 7.83 |
| 300 | 2.50 | 1.08 | 1.50 | 1.94 | 2.40 | 2.50 |
| 600 | 1.48 | 0.912 | 1.12 | 1.30 | 1.45 | 1.48 |

#### Convergence

At 300 K, as means over directions in W/(m K):

| Run | Wave vectors | Range of the constants (Å) | As particles | Between branches | Total |
| --- | --- | --- | --- | --- | --- |
| Main | 165 | 5.36 | 2.175 | 0.322 | 2.497 |
| Coarser mesh | 48 | 5.36 | 1.587 | 0.405 | 1.991 |
| Coarser mesh and shorter range | 48 | 4.41 | 1.841 | 0.398 | 2.239 |

The bar below also uses the test against r²SCAN+rVV10 that was made for the thermal expansion, in which the potential's harmonic forces were 1.00 times DFT's, and its anharmonic ones 0.95 times.

The runs' differences give an error bar on the mean at 300 K. Where the finer mesh gives more, what a mesh misses is taken to go as its spacing. The particle part goes as the harmonic constants to the power 3.5, over the square of the cubic ones, and the coherence roughly as the root of the harmonic ones. Scaling each set to match DFT's forces gives the last two rows.

| Source | Arithmetic | Change (W/(m K)) |
| --- | --- | --- |
| Mesh, carried on to an endless one | (2.497 − 1.991)/(∛(165/48) − 1) | 0.994 |
| Range of the constants | 2.239 − 1.991 | 0.248 |
| The potential against DFT, in the particle part | 2.175 × (0.95²/1.00^3.5 − 1) | −0.212 |
| The potential against DFT, in the coherence | 0.322 × (1/√1.00 − 1) | 0.000 |

The root of the sum of their squares is 1.046 W/(m K).

A finite mesh misses the longest sound waves, and relaxation times treat collisions that keep the crystal momentum as if they resisted the flow. Both tend to make the value too low, and leaving out four-phonon scattering and defects makes it too high.

### The polymorph's values

| T (K) | Mean over directions (W/(m K)) | Share from coherence between branches | Spread among orderings |
| --- | --- | --- | --- |
| 100 | 7.97 | 2% | 0.15 |
| 200 | 3.68 | 7% | 0.058 |
| 300 | 2.54 | 12% | 0.036 |
| 600 | 1.50 | 27% | 0.017 |
| 900 | 1.16 | 37% | 0.010 |

At 300 K the mean is 2.5 ± 1.1 W/(m K). That bar is the mean's alone, and covers the mesh and the range of the third-order constants, and the potential's difference from DFT. It doesn't cover the harmonic supercell's size, four-phonon scattering, the shift of frequencies with temperature or defects, which may matter more.

At 300 K ordering F3-1 conducts 2.44, 3.05 and 2.17 W/(m K) along its conventional axes a, b and c. Half of its particle part comes from mean free paths under 28 nm, and grains of 30 nm would bring the average over the orderings down to 1.51 W/(m K).

The error bar is the weighted mean of the orderings' own, which are 1.165 for ordering F3-1 and 1.046 for ordering F3-8. In ordering F3-1 a coarser mesh changes the value at 300 K by −22%, so it isn't converged to better than that. This is the lattice's part alone. If it is a metal, as in the DFT that relaxed it, the electrons carry heat too and scatter the phonons, and both are left out. In ordering F3-8 a coarser mesh changes the value at 300 K by −20%, so it isn't converged to better than that. The potential has no spins, so magnetic order, its heat capacity and its coupling to the lattice are left out. The values are for a perfect crystal, and assume that the phase survives at each temperature.



## Inelastic neutron scattering of polymorph F3

The phonons here are calculated in the learned interatomic potential that was used for the structure search.

A neutron that creates a phonon loses that phonon's energy, so the scattering at each momentum transfer Q maps the spectrum. For one mode of angular frequency ω and eigenvector e, the strength is |Σ b·exp(−Q·U·Q/2)·(Q·e)/√m|²·(n + 1)·ħ/(2ω). Σ runs over the primitive cell's N atoms, b is the natural element's coherent scattering length in pymatgen's table, U the atom's mean square displacement, m its mass and n the mode's occupation. The dynamical matrix is taken at Q with the atoms' positions in its phases, so e already holds the phase factor through which the atoms interfere. S(Q, E) is the sum of the strengths in an energy bin, averaged over the directions of Q, and divided by N and by the bin's width. Modes under 0.1 THz are left out.

Polymorph F3 is an ensemble of orderings. This covers ordering F3-1 (Pm, 34 atoms) and ordering F3-8 (Pm, 34 atoms), which stand for 61% and 38% of its weight at 300 K, each for itself and for any uncalculated orderings that are assigned to it.

### Ordering F3-1

The phonons are the learned potential's, from a supercell of 2686 atoms. In each of 40 shells of Q, 0.25 1/Å thick, 100 vectors were drawn at random. The table gives S(Q, E) in thousandths of fm² per meV and atom, averaged over ranges of Q in 1/Å. Empty rows are skipped. Below the optical modes the scattering comes from few of the vectors, and is the least sure. Warming fills the low modes, but its thermal factor also weakens every one-phonon line, so the warm spectrum can lie under the cold one at high energies.

| Energy (meV) | 20 K, Q 0 to 2 | 20 K, Q 2 to 4 | 20 K, Q 4 to 6 | 20 K, Q 6 to 8 | 20 K, Q 8 to 10 | 300 K, Q 2 to 10 |
| --- | --- | --- | --- | --- | --- | --- |
| 0.0 to 0.8 | 0.0 | 0.0 | 0.0 | 0.9 | 0.9 | 4.9 |
| 0.8 to 1.6 | 0.1 | 0.2 | 0.6 | 1.4 | 9.5 | 25.9 |
| 1.6 to 2.3 | 0.0 | 0.4 | 10.1 | 0.5 | 4.5 | 30.4 |
| 2.3 to 3.1 | 0.1 | 5.7 | 26.9 | 27.5 | 23.7 | 143.3 |
| 3.1 to 3.9 | 0.1 | 8.3 | 14.6 | 39.3 | 25.7 | 128.8 |
| 3.9 to 4.7 | 0.1 | 9.4 | 30.6 | 44.4 | 33.2 | 150.9 |
| 4.7 to 5.5 | 0.1 | 6.2 | 26.6 | 26.7 | 81.9 | 155.5 |
| 5.5 to 6.3 | 0.2 | 12.5 | 20.9 | 53.4 | 92.6 | 178.4 |
| 6.3 to 7.0 | 0.3 | 13.2 | 51.7 | 49.6 | 111.0 | 206.3 |
| 7.0 to 7.8 | 0.3 | 15.1 | 55.9 | 82.9 | 132.6 | 238.8 |
| 7.8 to 8.6 | 0.6 | 27.8 | 76.0 | 130.7 | 172.8 | 313.7 |
| 8.6 to 9.4 | 0.8 | 33.7 | 86.8 | 158.7 | 219.0 | 356.3 |
| 9.4 to 10.2 | 0.9 | 42.3 | 92.9 | 168.2 | 268.0 | 380.4 |
| 10.2 to 11.0 | 1.3 | 45.0 | 128.7 | 233.6 | 352.6 | 475.3 |
| 11.0 to 11.7 | 1.4 | 43.8 | 134.7 | 226.6 | 369.5 | 458.9 |
| 11.7 to 12.5 | 1.8 | 49.1 | 129.0 | 249.9 | 403.5 | 467.9 |
| 12.5 to 13.3 | 2.1 | 47.0 | 117.8 | 241.3 | 400.3 | 431.9 |
| 13.3 to 14.1 | 2.2 | 40.6 | 108.0 | 219.2 | 335.9 | 361.8 |
| 14.1 to 14.9 | 3.0 | 41.3 | 112.9 | 224.8 | 346.0 | 357.6 |
| 14.9 to 15.7 | 3.5 | 35.9 | 93.9 | 192.2 | 293.3 | 292.5 |
| 15.7 to 16.4 | 3.6 | 28.6 | 81.0 | 159.4 | 251.8 | 238.8 |
| 16.4 to 17.2 | 3.8 | 29.2 | 76.8 | 145.4 | 231.3 | 214.4 |
| 17.2 to 18.0 | 4.1 | 24.1 | 68.6 | 135.8 | 210.2 | 189.1 |
| 18.0 to 18.8 | 4.6 | 26.7 | 68.8 | 135.6 | 208.6 | 184.3 |
| 18.8 to 19.6 | 4.5 | 23.0 | 57.2 | 114.4 | 191.5 | 156.9 |
| 19.6 to 20.4 | 5.3 | 24.7 | 66.3 | 124.6 | 199.4 | 164.9 |
| 20.4 to 21.1 | 6.1 | 24.6 | 61.2 | 120.8 | 197.6 | 156.6 |
| 21.1 to 21.9 | 4.7 | 19.1 | 50.7 | 96.9 | 162.6 | 124.7 |
| 21.9 to 22.7 | 5.7 | 22.2 | 58.9 | 111.1 | 183.7 | 139.4 |
| 22.7 to 23.5 | 3.8 | 13.5 | 34.3 | 65.3 | 105.3 | 79.4 |
| 23.5 to 24.3 | 4.5 | 16.0 | 41.6 | 80.6 | 140.0 | 99.7 |
| 24.3 to 25.1 | 2.5 | 9.0 | 25.7 | 47.5 | 78.9 | 56.9 |
| 25.1 to 25.8 | 2.5 | 9.0 | 22.0 | 42.6 | 73.6 | 51.0 |
| 25.8 to 26.6 | 2.2 | 7.8 | 21.8 | 46.0 | 78.0 | 52.3 |
| 26.6 to 27.4 | 2.5 | 7.2 | 21.1 | 38.6 | 65.9 | 44.8 |
| 27.4 to 28.2 | 1.2 | 3.7 | 10.3 | 21.1 | 35.2 | 23.3 |
| 28.2 to 29.0 | 1.8 | 6.5 | 15.8 | 33.2 | 54.5 | 36.0 |
| 29.0 to 29.8 | 0.4 | 1.1 | 3.0 | 6.4 | 13.1 | 7.6 |
| 29.8 to 30.5 | 1.1 | 3.3 | 10.1 | 17.8 | 30.7 | 19.8 |

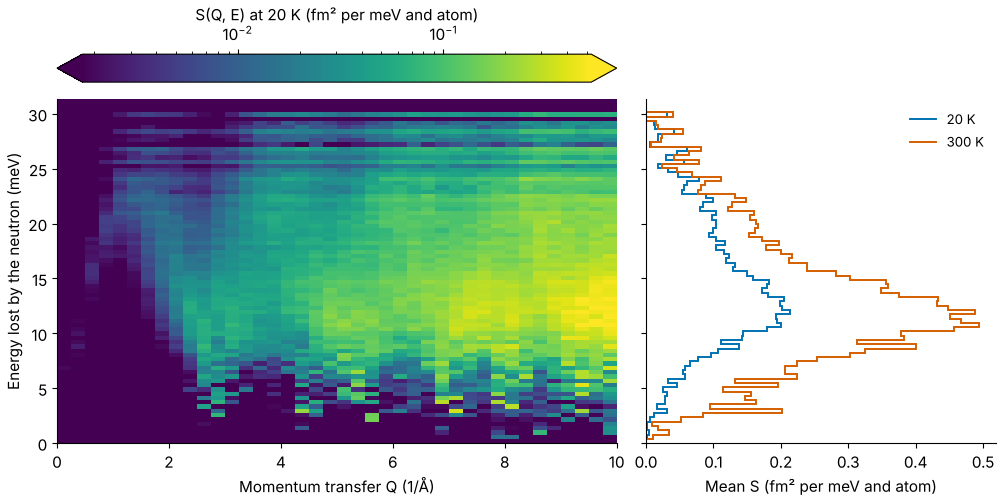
The coherent one-phonon scattering by a powder of ordering F3-1 at 20 K (left, on a logarithmic scale), and its mean over Q from 2 to 10 1/Å at two temperatures (right). The speckle comes from sampling 100 vectors in each shell of Q.

These are the peaks of the mean spectrum at 20 K. A peak is a bin, 0.39 meV wide, that stands over three combined standard errors above the dip between it and any higher one. The search starts after the first bin that lies wholly above 0.1 THz, and at most the ten highest are listed.

| Energy (meV) | THz | S (fm² per meV and atom) | Standard error of S over ten batches of directions |
| --- | --- | --- | --- |
| 11.9 | 2.89 | 0.2142 | ±0.0024 |
| 18.2 | 4.40 | 0.1166 | ±0.0023 |
| 19.8 | 4.78 | 0.1041 | ±0.0014 |
| 22.1 | 5.35 | 0.0989 | ±0.0019 |
| 24.1 | 5.82 | 0.0783 | ±0.0021 |
| 25.6 | 6.20 | 0.0563 | ±0.0008 |
| 26.8 | 6.48 | 0.0609 | ±0.0014 |
| 28.4 | 6.86 | 0.0415 | ±0.0007 |
| 29.9 | 7.24 | 0.0310 | ±0.0007 |

### Ordering F3-8

The phonons are the learned potential's, from a supercell of 2686 atoms. In each of 40 shells of Q, 0.25 1/Å thick, 100 vectors were drawn at random. The table gives S(Q, E) in thousandths of fm² per meV and atom, averaged over ranges of Q in 1/Å. Empty rows are skipped. Below the optical modes the scattering comes from few of the vectors, and is the least sure. Warming fills the low modes, but its thermal factor also weakens every one-phonon line, so the warm spectrum can lie under the cold one at high energies.

| Energy (meV) | 20 K, Q 0 to 2 | 20 K, Q 2 to 4 | 20 K, Q 4 to 6 | 20 K, Q 6 to 8 | 20 K, Q 8 to 10 | 300 K, Q 2 to 10 |
| --- | --- | --- | --- | --- | --- | --- |
| 0.0 to 0.8 | 0.0 | 0.0 | 0.0 | 0.2 | 1.2 | 3.3 |
| 0.8 to 1.5 | 0.0 | 0.2 | 0.4 | 1.2 | 10.3 | 26.7 |
| 1.5 to 2.3 | 0.0 | 0.3 | 10.3 | 0.4 | 3.2 | 28.6 |
| 2.3 to 3.0 | 0.1 | 6.0 | 17.1 | 28.7 | 28.7 | 137.1 |
| 3.0 to 3.8 | 0.1 | 6.4 | 22.1 | 23.0 | 26.1 | 118.6 |
| 3.8 to 4.5 | 0.1 | 8.8 | 34.9 | 62.1 | 16.8 | 164.0 |
| 4.5 to 5.3 | 0.1 | 8.9 | 21.9 | 22.0 | 73.6 | 142.6 |
| 5.3 to 6.0 | 0.1 | 7.6 | 24.6 | 34.4 | 96.8 | 166.5 |
| 6.0 to 6.8 | 0.3 | 16.4 | 44.6 | 64.0 | 112.3 | 223.2 |
| 6.8 to 7.5 | 0.4 | 11.4 | 46.2 | 73.4 | 130.8 | 223.5 |
| 7.5 to 8.3 | 0.5 | 25.0 | 71.3 | 108.3 | 152.1 | 282.6 |
| 8.3 to 9.1 | 0.7 | 32.2 | 87.8 | 155.1 | 202.9 | 351.7 |
| 9.1 to 9.8 | 0.7 | 38.5 | 85.7 | 168.4 | 238.5 | 363.6 |
| 9.8 to 10.6 | 1.2 | 48.2 | 120.9 | 213.9 | 342.3 | 466.2 |
| 10.6 to 11.3 | 1.4 | 43.6 | 133.7 | 221.3 | 360.9 | 462.3 |
| 11.3 to 12.1 | 1.6 | 45.2 | 134.9 | 245.8 | 395.0 | 474.1 |
| 12.1 to 12.8 | 1.9 | 48.8 | 120.6 | 238.9 | 389.1 | 439.3 |
| 12.8 to 13.6 | 2.2 | 43.4 | 112.7 | 237.6 | 376.3 | 405.4 |
| 13.6 to 14.3 | 2.7 | 43.3 | 113.6 | 225.1 | 355.3 | 372.7 |
| 14.3 to 15.1 | 2.9 | 37.8 | 101.5 | 209.9 | 312.2 | 322.4 |
| 15.1 to 15.9 | 3.7 | 34.6 | 95.7 | 190.8 | 292.5 | 288.9 |
| 15.9 to 16.6 | 3.7 | 30.3 | 82.6 | 163.3 | 250.8 | 239.9 |
| 16.6 to 17.4 | 4.0 | 29.1 | 75.7 | 144.5 | 235.8 | 213.9 |
| 17.4 to 18.1 | 4.4 | 26.0 | 73.8 | 141.8 | 223.3 | 199.2 |
| 18.1 to 18.9 | 3.9 | 23.7 | 60.5 | 118.2 | 183.0 | 160.7 |
| 18.9 to 19.6 | 4.8 | 25.1 | 64.0 | 130.1 | 206.2 | 172.6 |
| 19.6 to 20.4 | 5.4 | 23.4 | 59.9 | 116.0 | 187.3 | 153.1 |
| 20.4 to 21.1 | 6.0 | 23.9 | 61.4 | 113.5 | 196.5 | 152.5 |
| 21.1 to 21.9 | 5.6 | 18.4 | 49.2 | 96.0 | 157.1 | 121.1 |
| 21.9 to 22.6 | 4.6 | 18.9 | 49.3 | 94.5 | 153.8 | 117.7 |
| 22.6 to 23.4 | 4.9 | 17.5 | 47.3 | 87.7 | 146.4 | 108.9 |
| 23.4 to 24.2 | 2.9 | 11.3 | 29.6 | 57.8 | 96.9 | 70.3 |
| 24.2 to 24.9 | 4.5 | 15.5 | 41.8 | 83.6 | 140.5 | 99.5 |
| 24.9 to 25.7 | 2.6 | 10.0 | 24.6 | 47.1 | 88.4 | 59.1 |
| 25.7 to 26.4 | 1.6 | 5.4 | 14.4 | 29.1 | 46.7 | 32.7 |
| 26.4 to 27.2 | 3.8 | 11.9 | 33.8 | 64.1 | 110.6 | 74.2 |
| 27.2 to 27.9 | 1.8 | 5.7 | 16.0 | 30.8 | 48.7 | 33.6 |
| 27.9 to 28.7 | 1.4 | 4.1 | 10.7 | 24.3 | 42.0 | 26.5 |
| 28.7 to 29.4 | 0.7 | 2.5 | 6.4 | 10.7 | 18.8 | 12.5 |

These are the peaks of the mean spectrum at 20 K. A peak is a bin, 0.38 meV wide, that stands over three combined standard errors above the dip between it and any higher one. The search starts after the first bin that lies wholly above 0.1 THz, and at most the ten highest are listed.

| Energy (meV) | THz | S (fm² per meV and atom) | Standard error of S over ten batches of directions |
| --- | --- | --- | --- |
| 11.5 | 2.78 | 0.2126 | ±0.0043 |
| 17.9 | 4.34 | 0.1244 | ±0.0030 |
| 19.1 | 4.61 | 0.1071 | ±0.0021 |
| 22.1 | 5.34 | 0.0857 | ±0.0011 |
| 24.7 | 5.98 | 0.0884 | ±0.0012 |
| 26.6 | 6.43 | 0.0750 | ±0.0016 |
| 27.7 | 6.71 | 0.0421 | ±0.0009 |
| 28.9 | 6.98 | 0.0192 | ±0.0009 |

### Limits

The bars cover the sampling alone. Incoherent scattering, absorption, scattering by several phonons and the modes' widths are left out, as is which Q and E an instrument can reach. Neutrons are strongly absorbed by natural Gd, and that absorption is left out. The potential has no spins, and magnetic scattering is left out. The scattering length of Gd is complex and depends on energy, and one real number is used for it.

## Powder patterns and thermal motion of polymorph F3

DFT here is VASP in r²SCAN+rVV10.

The phonons here are calculated in the learned interatomic potential that was used for the structure search.

A powder pattern is how a laboratory would recognise the phase. The lines' places follow from the cell by Bragg's law, λ = 2d sin θ, and their strengths from the structure factor F = Σ f·exp(−2π² g·U·g)·exp(2πi g·r), summed over the atoms. Here g is the reciprocal vector of length 1/d, r an atom's place, U its tensor of mean square displacements, and f its scattering strength. For X-rays f starts at the atomic number and falls with sin θ/λ, and for neutrons it's a fixed length, which doesn't grow with the atomic number. Both come from standard tables for neutral, natural atoms. The wavelength is set to λ = 1.5406 Å (copper Kα₁) throughout.

Polymorph F3 is an ensemble of orderings. Patterns were simulated for ordering F3-1 (Pm, 34 atoms) and ordering F3-8 (Pm, 34 atoms), which stand for 61% and 38% of its weight at 300 K, each for itself and for any uncalculated orderings that are assigned to it. The drawn pattern is their sum with those weights. Each is a periodic ordering, so disorder within a crystal isn't included.

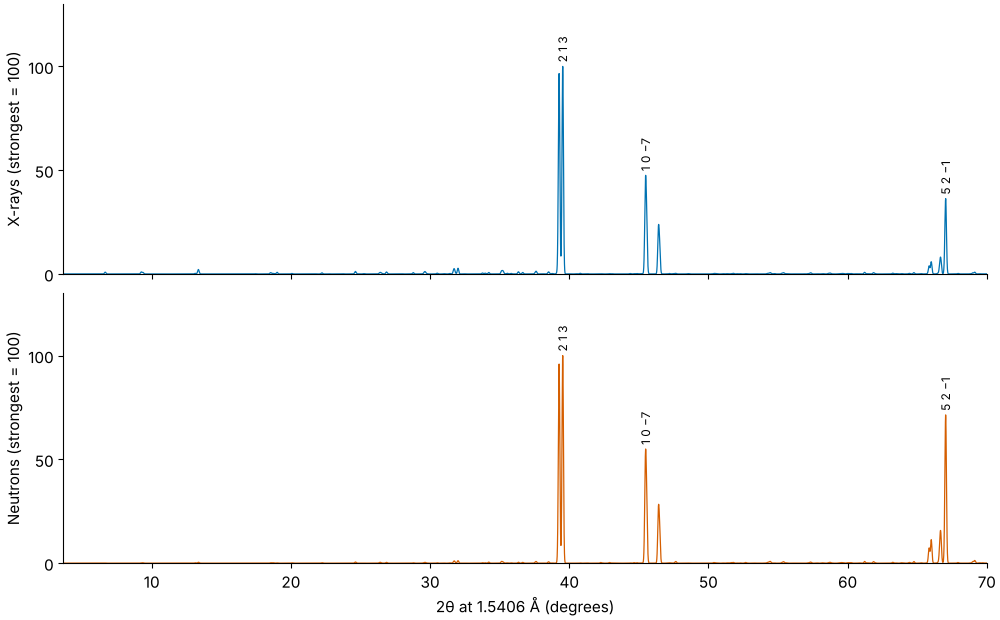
The calculated powder pattern of ordering F3-1 and ordering F3-8, added by their weights as separate crystallites, for X-rays (top) and neutrons (bottom). Lines are given a full width of 0.12°, and some strong peaks are labelled, in the conventional cell of ordering F3-1, by the reflection that adds the most at their top.

### Ordering F3-1

DFT's static cell, in Pm, has a = 10.136, b = 3.899 and c = 14.071 Å, with α = 90.0°, β = 109.9° and γ = 90.0°. The thermal strain comes from the learned potential's phonons in twelve strained cells. To first order it is the elastic compliance times Σ E·γ/V, where E is a mode's energy with its zero-point part, γ its Grüneisen tensor and V the volume. At 300 K that gives 0.26%, 0.28% and 0.24% along a, b and c. The cell then has a = 10.163, b = 3.910 and c = 14.105 Å, with α = 90.0°, β = 109.9° and γ = 90.0°, which is 0.8% larger in volume. The fractional coordinates are left as DFT's.

#### Thermal motion

An atom of mass m has U = Σ E·e·e*/(m·ω²), averaged over the mesh's wave vectors and summed over the branches, where E is a mode's energy with its zero-point part and e the atom's part of its eigenvector. These come from the learned potential's harmonic phonons, on a mesh of 16×6×4. A finite mesh misses a little of the longest waves' motion. At 300 K the distinct sites have the following, in Å², with B = 8π²U for the mean.

| Element and Wyckoff letter | x | y | z | Least U | Middle | Greatest | Mean U | B |
| --- | --- | --- | --- | --- | --- | --- | --- | --- |
| Tc a | 0.6737 | 0.0000 | 0.8744 | 0.0031 | 0.0035 | 0.0036 | 0.0034 | 0.27 |
| Tc b | 0.8647 | 0.5000 | 0.9038 | 0.0029 | 0.0034 | 0.0040 | 0.0034 | 0.27 |
| Tc b | 0.7947 | 0.5000 | 0.5954 | 0.0030 | 0.0031 | 0.0034 | 0.0032 | 0.25 |
| Tc b | 0.2622 | 0.5000 | 0.9586 | 0.0034 | 0.0035 | 0.0035 | 0.0034 | 0.27 |
| Tc a | 0.0778 | 0.0000 | 0.9314 | 0.0030 | 0.0033 | 0.0042 | 0.0035 | 0.28 |
| Tc b | 0.5831 | 0.5000 | 0.4357 | 0.0033 | 0.0035 | 0.0035 | 0.0034 | 0.27 |
| Tc b | 0.0983 | 0.5000 | 0.0609 | 0.0033 | 0.0033 | 0.0037 | 0.0034 | 0.27 |
| Tc a | 0.7649 | 0.0000 | 0.4675 | 0.0030 | 0.0031 | 0.0035 | 0.0032 | 0.25 |
| Gd a | 0.1892 | 0.0000 | 0.5210 | 0.0031 | 0.0035 | 0.0036 | 0.0034 | 0.27 |
| Gd a | 0.7152 | 0.0000 | 0.1638 | 0.0030 | 0.0034 | 0.0036 | 0.0033 | 0.26 |
| Pt a | 0.6051 | 0.0000 | 0.5766 | 0.0028 | 0.0030 | 0.0040 | 0.0033 | 0.26 |
| Pt a | 0.4781 | 0.0000 | 0.9809 | 0.0034 | 0.0038 | 0.0042 | 0.0038 | 0.30 |
| Pt b | 0.2214 | 0.5000 | 0.6726 | 0.0037 | 0.0041 | 0.0046 | 0.0042 | 0.33 |
| Pt b | 0.4039 | 0.5000 | 0.5490 | 0.0035 | 0.0036 | 0.0045 | 0.0039 | 0.31 |
| Pt b | 0.0342 | 0.5000 | 0.7865 | 0.0031 | 0.0033 | 0.0034 | 0.0033 | 0.26 |
| Pt a | 0.2963 | 0.0000 | 0.0993 | 0.0030 | 0.0031 | 0.0040 | 0.0034 | 0.27 |
| Pt a | 0.2370 | 0.0000 | 0.8161 | 0.0032 | 0.0035 | 0.0035 | 0.0034 | 0.27 |
| Pt a | 0.4371 | 0.0000 | 0.7022 | 0.0034 | 0.0036 | 0.0043 | 0.0038 | 0.30 |
| Pt b | 0.4538 | 0.5000 | 0.8422 | 0.0032 | 0.0040 | 0.0043 | 0.0038 | 0.30 |
| Pt a | 0.9964 | 0.0000 | 0.6362 | 0.0031 | 0.0035 | 0.0036 | 0.0034 | 0.27 |
| Pt b | 0.6389 | 0.5000 | 0.7298 | 0.0030 | 0.0031 | 0.0039 | 0.0033 | 0.26 |
| Pt a | 0.8354 | 0.0000 | 0.7608 | 0.0029 | 0.0034 | 0.0035 | 0.0033 | 0.26 |
| Pt b | 0.1578 | 0.5000 | 0.3662 | 0.0040 | 0.0040 | 0.0043 | 0.0041 | 0.32 |
| Pt b | 0.9701 | 0.5000 | 0.4910 | 0.0034 | 0.0035 | 0.0038 | 0.0035 | 0.28 |
| Pt a | 0.3664 | 0.0000 | 0.4002 | 0.0033 | 0.0040 | 0.0043 | 0.0039 | 0.31 |
| Pt b | 0.6881 | 0.5000 | 0.0082 | 0.0035 | 0.0035 | 0.0041 | 0.0037 | 0.29 |
| Pt a | 0.9039 | 0.0000 | 0.0413 | 0.0028 | 0.0032 | 0.0035 | 0.0032 | 0.25 |
| Pt a | 0.5414 | 0.0000 | 0.2886 | 0.0032 | 0.0036 | 0.0037 | 0.0035 | 0.28 |
| Pt b | 0.7443 | 0.5000 | 0.3203 | 0.0033 | 0.0036 | 0.0038 | 0.0036 | 0.28 |
| Pt b | 0.9333 | 0.5000 | 0.1923 | 0.0039 | 0.0043 | 0.0046 | 0.0043 | 0.34 |
| Pt a | 0.9495 | 0.0000 | 0.3421 | 0.0032 | 0.0037 | 0.0052 | 0.0040 | 0.32 |
| Pt b | 0.4993 | 0.5000 | 0.1281 | 0.0037 | 0.0038 | 0.0044 | 0.0040 | 0.31 |
| Pt a | 0.1365 | 0.0000 | 0.2175 | 0.0036 | 0.0038 | 0.0039 | 0.0038 | 0.30 |
| Pt b | 0.3389 | 0.5000 | 0.2532 | 0.0034 | 0.0037 | 0.0039 | 0.0037 | 0.29 |

| T (K) | Mean U of Tc | Mean U of Gd | Mean U of Pt |
| --- | --- | --- | --- |
| 0 | 0.0010 | 0.0008 | 0.0008 |
| 100 | 0.0015 | 0.0013 | 0.0014 |
| 200 | 0.0024 | 0.0023 | 0.0025 |
| 300 | 0.0034 | 0.0034 | 0.0037 |
| 400 | 0.0044 | 0.0044 | 0.0048 |
| 600 | 0.0066 | 0.0066 | 0.0072 |
| 900 | 0.0098 | 0.0099 | 0.0108 |

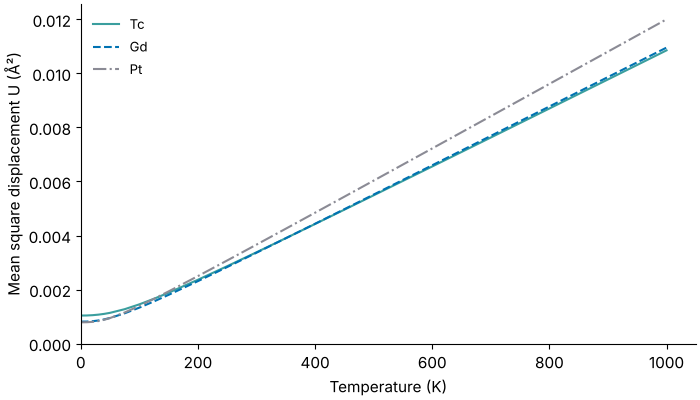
The harmonic mean square displacement along one direction in ordering F3-1, averaged over directions and over each element's atoms. What remains at 0 K is zero-point motion.

#### The strongest X-ray line, worked through

For 3 1 −4, d = 2.2918 Å, so 2θ = 39.28° and sin θ/λ = 0.2182 per Å. Each element's sum is over its atoms in the calculated cell of 34, and holds their phases and thermal factors.

| Element | f (electrons) | Sum, real part | Imaginary part |
| --- | --- | --- | --- |
| Tc | 33.00 | −7.674 | 0.310 |
| Gd | 51.37 | −1.968 | 0.161 |
| Pt | 64.82 | −23.225 | 1.237 |

Adding f times each sum gives |F| = 1862.3 electrons. The line's strength is |F|² times the number of equivalent reflections, 4, times the Lorentz and polarisation factor (1 + cos²2θ)/(sin²θ·cos θ) = 15.0. Neutrons have the same form without the factor 1 + cos²2θ.

#### Lines

From 2θ = 3.1° to 70°, 19 distinct reflections reach 1% of the strongest for X-rays or for neutrons. Reflections that overlap are listed apart.

| h k l | d (Å) | 2θ (°) | Equivalents | X-ray F (electrons) | X-ray strength (strongest = 100) | Neutron F (fm) | Neutron strength (strongest = 100) |
| --- | --- | --- | --- | --- | --- | --- | --- |
| 1 0 0 | 9.5536 | 9.25 | 2 | 63.9 | 1.2 | 4.4 | 0.2 |
| 0 0 2 | 6.6297 | 13.34 | 2 | 116.3 | 1.9 | 7.8 | 0.3 |
| 1 1 −1 | 3.6119 | 24.63 | 4 | 124.5 | 1.2 | 14.2 | 0.6 |
| 2 1 1 | 2.8208 | 31.69 | 4 | 189.6 | 1.7 | 18.8 | 0.6 |
| 1 0 −5 | 2.8146 | 31.77 | 2 | 271.7 | 1.7 | 30.8 | 0.8 |
| 2 1 −3 | 2.7939 | 32.01 | 4 | 251.4 | 2.9 | 26.6 | 1.2 |
| 3 1 −2 | 2.5445 | 35.24 | 4 | 188.3 | 1.3 | 18.4 | 0.5 |
| 3 1 0 | 2.4693 | 36.35 | 4 | 172.1 | 1.0 | 17.9 | 0.4 |
| 4 0 0 | 2.3884 | 37.63 | 2 | 328.4 | 1.7 | 39.8 | 1.0 |
| 3 1 −4 | 2.2918 | 39.28 | 4 | 1862.3 | 100.0 | 288.3 | 100.0 |
| 2 1 3 | 2.2779 | 39.53 | 4 | 1868.4 | 99.3 | 289.7 | 99.8 |
| 1 0 −7 | 1.9921 | 45.49 | 2 | 1755.1 | 32.0 | 283.2 | 37.2 |
| 5 0 −1 | 1.9894 | 45.56 | 2 | 1753.1 | 31.8 | 283.0 | 37.1 |
| 0 2 0 | 1.9552 | 46.40 | 2 | 1798.6 | 32.1 | 292.4 | 38.4 |
| 6 0 −8 | 1.4142 | 66.01 | 2 | 1451.1 | 9.5 | 266.4 | 18.2 |
| 4 0 6 | 1.4013 | 66.70 | 2 | 1474.9 | 9.6 | 271.7 | 18.7 |
| 1 2 −7 | 1.3954 | 67.01 | 4 | 1503.9 | 19.7 | 278.0 | 38.9 |
| 5 2 −1 | 1.3945 | 67.06 | 4 | 1502.4 | 19.6 | 277.9 | 38.9 |
| 7 1 −4 | 1.3577 | 69.13 | 4 | 399.2 | 1.3 | 64.5 | 2.0 |

### Ordering F3-8

DFT's static cell, in Pm, has a = 10.159, b = 3.893 and c = 14.082 Å, with α = 90.0°, β = 110.0° and γ = 90.0°. The thermal strain comes from the learned potential's phonons in twelve strained cells. To first order it is the elastic compliance times Σ E·γ/V, where E is a mode's energy with its zero-point part, γ its Grüneisen tensor and V the volume. At 300 K that gives 0.26%, 0.27% and 0.27% along a, b and c. The cell then has a = 10.186, b = 3.904 and c = 14.120 Å, with α = 90.0°, β = 110.0° and γ = 90.0°, which is 0.8% larger in volume. The fractional coordinates are left as DFT's.

#### Thermal motion

An atom of mass m has U = Σ E·e·e*/(m·ω²), averaged over the mesh's wave vectors and summed over the branches, where E is a mode's energy with its zero-point part and e the atom's part of its eigenvector. These come from the learned potential's harmonic phonons, on a mesh of 16×6×4. A finite mesh misses a little of the longest waves' motion. At 300 K the distinct sites have the following, in Å², with B = 8π²U for the mean.

| Element and Wyckoff letter | x | y | z | Least U | Middle | Greatest | Mean U | B |
| --- | --- | --- | --- | --- | --- | --- | --- | --- |
| Tc a | 0.6686 | 0.0000 | 0.8658 | 0.0031 | 0.0033 | 0.0036 | 0.0033 | 0.26 |
| Tc b | 0.8600 | 0.5000 | 0.8999 | 0.0031 | 0.0033 | 0.0044 | 0.0036 | 0.28 |
| Tc b | 0.2605 | 0.5000 | 0.9589 | 0.0033 | 0.0034 | 0.0035 | 0.0034 | 0.27 |
| Tc b | 0.6382 | 0.5000 | 0.7372 | 0.0031 | 0.0033 | 0.0035 | 0.0033 | 0.26 |
| Tc a | 0.0786 | 0.0000 | 0.9313 | 0.0031 | 0.0033 | 0.0043 | 0.0036 | 0.28 |
| Tc b | 0.5815 | 0.5000 | 0.4320 | 0.0033 | 0.0035 | 0.0038 | 0.0035 | 0.28 |
| Tc b | 0.0990 | 0.5000 | 0.0615 | 0.0033 | 0.0034 | 0.0039 | 0.0035 | 0.28 |
| Tc a | 0.7582 | 0.0000 | 0.4613 | 0.0032 | 0.0033 | 0.0037 | 0.0034 | 0.27 |
| Gd a | 0.1902 | 0.0000 | 0.5203 | 0.0031 | 0.0034 | 0.0037 | 0.0034 | 0.27 |
| Gd a | 0.7150 | 0.0000 | 0.1620 | 0.0030 | 0.0034 | 0.0036 | 0.0033 | 0.26 |
| Pt a | 0.6074 | 0.0000 | 0.5794 | 0.0032 | 0.0033 | 0.0042 | 0.0036 | 0.28 |
| Pt a | 0.4760 | 0.0000 | 0.9806 | 0.0033 | 0.0040 | 0.0043 | 0.0039 | 0.31 |
| Pt b | 0.2157 | 0.5000 | 0.6723 | 0.0037 | 0.0041 | 0.0045 | 0.0041 | 0.32 |
| Pt b | 0.4102 | 0.5000 | 0.5520 | 0.0034 | 0.0041 | 0.0047 | 0.0041 | 0.32 |
| Pt b | 0.0373 | 0.5000 | 0.7881 | 0.0031 | 0.0031 | 0.0033 | 0.0032 | 0.25 |
| Pt a | 0.2962 | 0.0000 | 0.0996 | 0.0030 | 0.0032 | 0.0040 | 0.0034 | 0.27 |
| Pt b | 0.7988 | 0.5000 | 0.6053 | 0.0031 | 0.0031 | 0.0038 | 0.0033 | 0.26 |
| Pt a | 0.2391 | 0.0000 | 0.8164 | 0.0032 | 0.0034 | 0.0035 | 0.0034 | 0.27 |
| Pt a | 0.4370 | 0.0000 | 0.7008 | 0.0030 | 0.0035 | 0.0043 | 0.0036 | 0.28 |
| Pt b | 0.4571 | 0.5000 | 0.8399 | 0.0032 | 0.0036 | 0.0038 | 0.0035 | 0.28 |
| Pt a | 0.9995 | 0.0000 | 0.6353 | 0.0034 | 0.0035 | 0.0039 | 0.0036 | 0.28 |
| Pt a | 0.8357 | 0.0000 | 0.7623 | 0.0027 | 0.0030 | 0.0034 | 0.0030 | 0.24 |
| Pt b | 0.1559 | 0.5000 | 0.3648 | 0.0040 | 0.0042 | 0.0044 | 0.0042 | 0.33 |
| Pt b | 0.9737 | 0.5000 | 0.4913 | 0.0036 | 0.0038 | 0.0041 | 0.0038 | 0.30 |
| Pt a | 0.3682 | 0.0000 | 0.4024 | 0.0034 | 0.0042 | 0.0044 | 0.0040 | 0.31 |
| Pt b | 0.6891 | 0.5000 | 0.0090 | 0.0033 | 0.0035 | 0.0038 | 0.0035 | 0.28 |
| Pt a | 0.9038 | 0.0000 | 0.0397 | 0.0028 | 0.0032 | 0.0037 | 0.0032 | 0.26 |
| Pt a | 0.5419 | 0.0000 | 0.2868 | 0.0033 | 0.0036 | 0.0036 | 0.0035 | 0.27 |
| Pt b | 0.7471 | 0.5000 | 0.3222 | 0.0033 | 0.0037 | 0.0041 | 0.0037 | 0.29 |
| Pt b | 0.9326 | 0.5000 | 0.1909 | 0.0039 | 0.0042 | 0.0047 | 0.0043 | 0.34 |
| Pt a | 0.9485 | 0.0000 | 0.3422 | 0.0032 | 0.0038 | 0.0052 | 0.0041 | 0.32 |
| Pt b | 0.4983 | 0.5000 | 0.1286 | 0.0037 | 0.0037 | 0.0045 | 0.0040 | 0.31 |
| Pt a | 0.1361 | 0.0000 | 0.2169 | 0.0037 | 0.0038 | 0.0039 | 0.0038 | 0.30 |
| Pt b | 0.3394 | 0.5000 | 0.2554 | 0.0035 | 0.0037 | 0.0041 | 0.0037 | 0.30 |

| T (K) | Mean U of Tc | Mean U of Gd | Mean U of Pt |
| --- | --- | --- | --- |
| 0 | 0.0011 | 0.0008 | 0.0008 |
| 100 | 0.0015 | 0.0013 | 0.0014 |
| 200 | 0.0024 | 0.0023 | 0.0025 |
| 300 | 0.0035 | 0.0034 | 0.0037 |
| 400 | 0.0045 | 0.0045 | 0.0049 |
| 600 | 0.0067 | 0.0066 | 0.0073 |
| 900 | 0.0100 | 0.0099 | 0.0109 |

#### The strongest X-ray line, worked through

For 3 1 −4, d = 2.2935 Å, so 2θ = 39.25° and sin θ/λ = 0.2180 per Å. Each element's sum is over its atoms in the calculated cell of 34, and holds their phases and thermal factors.

| Element | f (electrons) | Sum, real part | Imaginary part |
| --- | --- | --- | --- |
| Tc | 33.01 | −7.622 | 0.346 |
| Gd | 51.38 | −1.972 | 0.084 |
| Pt | 64.83 | −23.220 | 1.197 |

Adding f times each sum gives |F| = 1860.6 electrons. The line's strength is |F|² times the number of equivalent reflections, 4, times the Lorentz and polarisation factor (1 + cos²2θ)/(sin²θ·cos θ) = 15.1. Neutrons have the same form without the factor 1 + cos²2θ.

#### Lines

From 2θ = 3.1° to 70°, 22 distinct reflections reach 1% of the strongest for X-rays or for neutrons. Reflections that overlap are listed apart.

| h k l | d (Å) | 2θ (°) | Equivalents | X-ray F (electrons) | X-ray strength (strongest = 100) | Neutron F (fm) | Neutron strength (strongest = 100) |
| --- | --- | --- | --- | --- | --- | --- | --- |
| 0 0 1 | 13.2683 | 6.66 | 2 | 50.9 | 1.5 | 2.1 | 0.1 |
| 0 0 2 | 6.6341 | 13.34 | 2 | 98.8 | 1.4 | 6.5 | 0.2 |
| 1 0 −2 | 6.6133 | 13.38 | 2 | 91.3 | 1.2 | 8.5 | 0.3 |
| 1 1 −1 | 3.6077 | 24.66 | 4 | 113.2 | 1.0 | 13.1 | 0.5 |
| 0 0 4 | 3.3171 | 26.86 | 2 | 177.5 | 1.0 | 18.6 | 0.4 |
| 2 1 1 | 2.8201 | 31.70 | 4 | 169.6 | 1.3 | 16.1 | 0.5 |
| 1 0 −5 | 2.8173 | 31.74 | 2 | 236.4 | 1.3 | 25.3 | 0.6 |
| 2 1 −3 | 2.7941 | 32.01 | 4 | 234.8 | 2.5 | 25.1 | 1.1 |
| 1 1 −4 | 2.6182 | 34.22 | 4 | 160.5 | 1.0 | 20.8 | 0.7 |
| 3 1 0 | 2.4703 | 36.34 | 4 | 178.7 | 1.1 | 18.6 | 0.5 |
| 4 0 0 | 2.3928 | 37.56 | 2 | 303.4 | 1.5 | 37.3 | 0.9 |
| 1 0 −6 | 2.3371 | 38.49 | 2 | 275.2 | 1.1 | 36.0 | 0.8 |
| 3 1 −4 | 2.2935 | 39.25 | 4 | 1860.6 | 100.0 | 287.9 | 100.0 |
| 2 1 3 | 2.2779 | 39.53 | 4 | 1868.0 | 99.2 | 289.7 | 100.0 |
| 1 0 −7 | 1.9938 | 45.45 | 2 | 1752.1 | 31.9 | 282.7 | 37.2 |
| 5 0 −1 | 1.9934 | 45.46 | 2 | 1753.3 | 31.9 | 282.8 | 37.2 |
| 0 2 0 | 1.9519 | 46.49 | 2 | 1797.3 | 31.9 | 292.3 | 38.3 |
| 6 0 −8 | 1.4171 | 65.85 | 2 | 1445.9 | 9.4 | 264.8 | 18.1 |
| 4 0 6 | 1.4025 | 66.63 | 2 | 1474.1 | 9.6 | 271.7 | 18.8 |
| 1 2 −7 | 1.3948 | 67.05 | 4 | 1500.4 | 19.6 | 277.5 | 38.8 |
| 5 2 −1 | 1.3946 | 67.05 | 4 | 1501.4 | 19.6 | 277.6 | 38.8 |
| 7 1 −4 | 1.3601 | 68.99 | 4 | 378.2 | 1.2 | 61.8 | 1.9 |

### Limits

Texture, absorption, anomalous scattering and diffuse scattering are left out. Each ordering is periodic, so lines that come only from its order would be weaker, broader or absent in a disordered sample. The neutron pattern is the nuclei's alone, with no magnetic lines. Neutrons are strongly absorbed by natural Gd, and that absorption is left out.

DFT did not finish relaxing ordering F3-1, so its peaks' angles, and their shifts in the learned potential's cell, are for a cell that isn't at DFT's minimum.

## Local structure and the atoms' vibrations of polymorph F3

The phonons here are calculated in the learned interatomic potential that was used for the structure search.

Total scattering and X-ray absorption fine structure see distances between atoms, blurred by vibration. Neighbours tend to move together, so the blur is less than their separate motions would give. For two atoms joined by the unit vector d, the mean square relative displacement is σ² = d·U₁·d + d·U₂·d − 2⟨(d·u₁)(d·u₂)⟩, where U is an atom's own mean square displacement and the last term is summed over all the phonons with their phases.

Polymorph F3 is an ensemble of orderings. This covers ordering F3-1 (Pm, 34 atoms) and ordering F3-8 (Pm, 34 atoms), which stand for 61% and 38% of its weight at 300 K, each for itself and for any uncalculated orderings that are assigned to it.

### Ordering F3-1

The phonons are the learned potential's, from a supercell of 2686 atoms and a mesh of 16×6×4 wave vectors. Distances are those of its static structure, with no thermal expansion.

#### Near contacts

Each row is a set of contacts that symmetry makes equal, in the first shell of its two elements. Two elements are listed if their shortest distance is within 1.25 times the larger of their nearest-neighbour distances. A shell ends at the widest gap in their distances that begins within 1.35 times the shortest. σ² is in Å². The last column is the share of the two atoms' separate motion at 300 K that their moving together removes.

| Pair | Length (Å) | In the primitive cell | σ² at 20 K | σ² at 100 K | σ² at 200 K | σ² at 300 K | σ² at 450 K | σ² at 600 K | Correlation |
| --- | --- | --- | --- | --- | --- | --- | --- | --- | --- |
| Tc–Tc | 2.574 | 1 | 0.0016 | 0.0018 | 0.0025 | 0.0034 | 0.0049 | 0.0065 | 46% |
| Tc–Tc | 2.591 | 1 | 0.0017 | 0.0020 | 0.0029 | 0.0040 | 0.0058 | 0.0076 | 41% |
| Tc–Tc | 2.627 | 2 | 0.0017 | 0.0020 | 0.0030 | 0.0041 | 0.0059 | 0.0078 | 35% |
| Tc–Tc | 2.644 | 2 | 0.0018 | 0.0021 | 0.0032 | 0.0045 | 0.0065 | 0.0086 | 33% |
| Tc–Tc | 2.656 | 2 | 0.0019 | 0.0024 | 0.0036 | 0.0051 | 0.0074 | 0.0098 | 28% |
| Tc–Tc | 2.663 | 2 | 0.0020 | 0.0024 | 0.0037 | 0.0052 | 0.0076 | 0.0101 | 27% |
| Tc–Tc | 2.669 | 1 | 0.0019 | 0.0024 | 0.0036 | 0.0051 | 0.0075 | 0.0099 | 28% |
| Tc–Tc | 2.680 | 2 | 0.0020 | 0.0026 | 0.0041 | 0.0058 | 0.0085 | 0.0112 | 19% |
| Tc–Tc | 2.841 | 2 | 0.0022 | 0.0029 | 0.0047 | 0.0068 | 0.0099 | 0.0131 | 9% |
| Tc–Pt | 2.605 | 1 | 0.0012 | 0.0013 | 0.0019 | 0.0026 | 0.0037 | 0.0048 | 57% |
| Tc–Pt | 2.651 | 1 | 0.0013 | 0.0015 | 0.0021 | 0.0030 | 0.0043 | 0.0056 | 52% |
| Tc–Pt | 2.658 | 1 | 0.0013 | 0.0016 | 0.0023 | 0.0033 | 0.0047 | 0.0062 | 48% |
| Tc–Pt | 2.658 | 1 | 0.0013 | 0.0015 | 0.0023 | 0.0032 | 0.0047 | 0.0061 | 50% |
| Tc–Pt | 2.669 | 1 | 0.0014 | 0.0017 | 0.0025 | 0.0036 | 0.0052 | 0.0068 | 48% |
| Tc–Pt | 2.676 | 1 | 0.0014 | 0.0017 | 0.0026 | 0.0037 | 0.0054 | 0.0071 | 47% |
| Tc–Pt | 2.677 | 1 | 0.0014 | 0.0017 | 0.0026 | 0.0036 | 0.0052 | 0.0069 | 48% |
| Tc–Pt | 2.687 | 2 | 0.0014 | 0.0016 | 0.0025 | 0.0034 | 0.0050 | 0.0066 | 46% |
| Tc–Pt | 2.691 | 2 | 0.0015 | 0.0018 | 0.0028 | 0.0040 | 0.0059 | 0.0077 | 42% |
| Tc–Pt | 2.697 | 1 | 0.0015 | 0.0018 | 0.0027 | 0.0039 | 0.0056 | 0.0074 | 43% |
| Tc–Pt | 2.700 | 2 | 0.0014 | 0.0016 | 0.0025 | 0.0035 | 0.0051 | 0.0067 | 44% |
| Tc–Pt | 2.712 | 1 | 0.0015 | 0.0018 | 0.0028 | 0.0040 | 0.0058 | 0.0077 | 41% |
| Tc–Pt | 2.713 | 1 | 0.0014 | 0.0018 | 0.0027 | 0.0038 | 0.0055 | 0.0073 | 42% |
| Tc–Pt | 2.715 | 1 | 0.0014 | 0.0016 | 0.0025 | 0.0035 | 0.0050 | 0.0066 | 42% |
| Tc–Pt | 2.719 | 2 | 0.0015 | 0.0018 | 0.0027 | 0.0039 | 0.0056 | 0.0074 | 41% |
| Tc–Pt | 2.726 | 2 | 0.0015 | 0.0018 | 0.0028 | 0.0039 | 0.0057 | 0.0075 | 40% |
| Tc–Pt | 2.729 | 1 | 0.0016 | 0.0020 | 0.0031 | 0.0044 | 0.0065 | 0.0086 | 34% |
| Tc–Pt | 2.735 | 2 | 0.0015 | 0.0019 | 0.0030 | 0.0042 | 0.0062 | 0.0081 | 38% |
| Tc–Pt | 2.737 | 2 | 0.0015 | 0.0019 | 0.0029 | 0.0041 | 0.0061 | 0.0080 | 37% |
| Tc–Pt | 2.742 | 2 | 0.0015 | 0.0019 | 0.0030 | 0.0043 | 0.0063 | 0.0083 | 34% |
| Tc–Pt | 2.743 | 2 | 0.0015 | 0.0019 | 0.0030 | 0.0043 | 0.0063 | 0.0083 | 37% |
| Tc–Pt | 2.743 | 1 | 0.0016 | 0.0022 | 0.0035 | 0.0050 | 0.0073 | 0.0097 | 33% |
| Tc–Pt | 2.744 | 2 | 0.0015 | 0.0019 | 0.0030 | 0.0043 | 0.0063 | 0.0083 | 36% |
| Tc–Pt | 2.747 | 2 | 0.0016 | 0.0020 | 0.0032 | 0.0046 | 0.0067 | 0.0088 | 33% |
| Tc–Pt | 2.749 | 2 | 0.0016 | 0.0020 | 0.0031 | 0.0045 | 0.0065 | 0.0086 | 33% |
| Tc–Pt | 2.755 | 1 | 0.0016 | 0.0020 | 0.0032 | 0.0045 | 0.0067 | 0.0088 | 36% |
| Tc–Pt | 2.757 | 1 | 0.0016 | 0.0020 | 0.0032 | 0.0046 | 0.0067 | 0.0088 | 32% |
| Tc–Pt | 2.765 | 1 | 0.0016 | 0.0020 | 0.0033 | 0.0047 | 0.0068 | 0.0090 | 31% |
| Tc–Pt | 2.769 | 2 | 0.0016 | 0.0021 | 0.0034 | 0.0048 | 0.0071 | 0.0094 | 31% |
| Tc–Pt | 2.770 | 1 | 0.0017 | 0.0023 | 0.0037 | 0.0053 | 0.0078 | 0.0103 | 30% |
| Tc–Pt | 2.774 | 1 | 0.0015 | 0.0020 | 0.0032 | 0.0045 | 0.0066 | 0.0087 | 32% |
| Tc–Pt | 2.782 | 2 | 0.0016 | 0.0020 | 0.0032 | 0.0046 | 0.0067 | 0.0089 | 31% |
| Tc–Pt | 2.788 | 2 | 0.0016 | 0.0020 | 0.0032 | 0.0046 | 0.0068 | 0.0089 | 31% |
| Tc–Pt | 2.827 | 1 | 0.0017 | 0.0023 | 0.0038 | 0.0055 | 0.0081 | 0.0107 | 23% |
| Tc–Pt | 2.831 | 2 | 0.0017 | 0.0024 | 0.0040 | 0.0057 | 0.0084 | 0.0112 | 23% |
| Tc–Pt | 2.836 | 2 | 0.0017 | 0.0024 | 0.0039 | 0.0056 | 0.0083 | 0.0109 | 23% |
| Tc–Pt | 2.849 | 2 | 0.0017 | 0.0024 | 0.0040 | 0.0058 | 0.0085 | 0.0112 | 20% |
| Tc–Pt | 2.854 | 1 | 0.0018 | 0.0025 | 0.0042 | 0.0061 | 0.0090 | 0.0119 | 24% |
| Tc–Pt | 2.870 | 1 | 0.0018 | 0.0026 | 0.0044 | 0.0063 | 0.0093 | 0.0123 | 18% |
| Tc–Pt | 2.873 | 2 | 0.0018 | 0.0026 | 0.0044 | 0.0063 | 0.0093 | 0.0124 | 17% |
| Tc–Pt | 2.876 | 1 | 0.0017 | 0.0024 | 0.0040 | 0.0057 | 0.0083 | 0.0110 | 21% |
| Tc–Pt | 2.892 | 1 | 0.0018 | 0.0025 | 0.0042 | 0.0061 | 0.0089 | 0.0118 | 20% |
| Tc–Pt | 2.904 | 1 | 0.0016 | 0.0022 | 0.0036 | 0.0051 | 0.0075 | 0.0099 | 20% |
| Tc–Pt | 2.926 | 2 | 0.0017 | 0.0023 | 0.0039 | 0.0056 | 0.0082 | 0.0108 | 16% |
| Tc–Pt | 2.932 | 1 | 0.0019 | 0.0027 | 0.0045 | 0.0064 | 0.0095 | 0.0126 | 14% |
| Tc–Pt | 2.944 | 1 | 0.0019 | 0.0029 | 0.0049 | 0.0071 | 0.0105 | 0.0139 | 14% |
| Gd–Pt | 2.807 | 1 | 0.0012 | 0.0016 | 0.0025 | 0.0036 | 0.0053 | 0.0070 | 43% |
| Gd–Pt | 2.827 | 2 | 0.0013 | 0.0017 | 0.0028 | 0.0041 | 0.0060 | 0.0079 | 45% |
| Gd–Pt | 2.834 | 1 | 0.0012 | 0.0016 | 0.0027 | 0.0038 | 0.0056 | 0.0074 | 42% |
| Gd–Pt | 2.853 | 2 | 0.0013 | 0.0017 | 0.0028 | 0.0040 | 0.0059 | 0.0078 | 42% |
| Gd–Pt | 2.853 | 2 | 0.0013 | 0.0018 | 0.0029 | 0.0041 | 0.0061 | 0.0080 | 43% |
| Gd–Pt | 2.857 | 1 | 0.0013 | 0.0017 | 0.0028 | 0.0041 | 0.0060 | 0.0079 | 38% |
| Gd–Pt | 2.859 | 2 | 0.0013 | 0.0018 | 0.0030 | 0.0044 | 0.0064 | 0.0085 | 43% |
| Gd–Pt | 2.867 | 1 | 0.0013 | 0.0017 | 0.0028 | 0.0039 | 0.0058 | 0.0077 | 39% |
| Gd–Pt | 2.869 | 2 | 0.0013 | 0.0017 | 0.0028 | 0.0041 | 0.0060 | 0.0079 | 41% |
| Gd–Pt | 2.869 | 1 | 0.0013 | 0.0017 | 0.0029 | 0.0041 | 0.0060 | 0.0080 | 38% |
| Gd–Pt | 2.873 | 2 | 0.0014 | 0.0019 | 0.0031 | 0.0045 | 0.0066 | 0.0088 | 41% |
| Gd–Pt | 2.874 | 2 | 0.0013 | 0.0017 | 0.0028 | 0.0040 | 0.0059 | 0.0078 | 41% |
| Gd–Pt | 2.878 | 2 | 0.0013 | 0.0017 | 0.0028 | 0.0041 | 0.0060 | 0.0079 | 40% |
| Gd–Pt | 2.891 | 1 | 0.0013 | 0.0018 | 0.0030 | 0.0043 | 0.0063 | 0.0083 | 37% |
| Gd–Pt | 2.917 | 1 | 0.0013 | 0.0018 | 0.0030 | 0.0043 | 0.0063 | 0.0084 | 34% |
| Gd–Pt | 2.961 | 1 | 0.0013 | 0.0018 | 0.0029 | 0.0042 | 0.0061 | 0.0081 | 31% |
| Pt–Pt | 2.690 | 1 | 0.0012 | 0.0015 | 0.0025 | 0.0036 | 0.0052 | 0.0069 | 55% |
| Pt–Pt | 2.695 | 1 | 0.0012 | 0.0015 | 0.0025 | 0.0036 | 0.0052 | 0.0069 | 52% |
| Pt–Pt | 2.702 | 1 | 0.0013 | 0.0017 | 0.0029 | 0.0042 | 0.0061 | 0.0081 | 50% |
| Pt–Pt | 2.704 | 1 | 0.0012 | 0.0016 | 0.0027 | 0.0038 | 0.0056 | 0.0074 | 50% |
| Pt–Pt | 2.714 | 2 | 0.0012 | 0.0016 | 0.0026 | 0.0038 | 0.0055 | 0.0073 | 49% |
| Pt–Pt | 2.718 | 1 | 0.0012 | 0.0017 | 0.0028 | 0.0041 | 0.0060 | 0.0079 | 47% |
| Pt–Pt | 2.725 | 2 | 0.0012 | 0.0015 | 0.0025 | 0.0036 | 0.0052 | 0.0069 | 45% |
| Pt–Pt | 2.734 | 1 | 0.0012 | 0.0016 | 0.0026 | 0.0038 | 0.0055 | 0.0073 | 45% |
| Pt–Pt | 2.735 | 2 | 0.0012 | 0.0017 | 0.0028 | 0.0040 | 0.0059 | 0.0078 | 46% |
| Pt–Pt | 2.736 | 2 | 0.0012 | 0.0016 | 0.0026 | 0.0037 | 0.0054 | 0.0072 | 43% |
| Pt–Pt | 2.738 | 1 | 0.0012 | 0.0016 | 0.0025 | 0.0036 | 0.0053 | 0.0071 | 44% |
| Pt–Pt | 2.745 | 2 | 0.0012 | 0.0016 | 0.0027 | 0.0039 | 0.0058 | 0.0076 | 42% |
| Pt–Pt | 2.755 | 2 | 0.0013 | 0.0017 | 0.0029 | 0.0042 | 0.0062 | 0.0082 | 43% |
| Pt–Pt | 2.755 | 2 | 0.0013 | 0.0018 | 0.0029 | 0.0042 | 0.0062 | 0.0083 | 42% |
| Pt–Pt | 2.757 | 2 | 0.0013 | 0.0018 | 0.0030 | 0.0044 | 0.0065 | 0.0086 | 44% |
| Pt–Pt | 2.758 | 2 | 0.0012 | 0.0017 | 0.0028 | 0.0040 | 0.0059 | 0.0077 | 43% |
| Pt–Pt | 2.759 | 2 | 0.0012 | 0.0017 | 0.0028 | 0.0041 | 0.0060 | 0.0079 | 42% |
| Pt–Pt | 2.759 | 2 | 0.0013 | 0.0018 | 0.0029 | 0.0042 | 0.0063 | 0.0083 | 39% |
| Pt–Pt | 2.762 | 2 | 0.0012 | 0.0017 | 0.0029 | 0.0042 | 0.0061 | 0.0081 | 38% |
| Pt–Pt | 2.762 | 2 | 0.0013 | 0.0018 | 0.0030 | 0.0043 | 0.0063 | 0.0083 | 39% |
| Pt–Pt | 2.762 | 1 | 0.0013 | 0.0018 | 0.0031 | 0.0045 | 0.0066 | 0.0088 | 44% |
| Pt–Pt | 2.764 | 1 | 0.0012 | 0.0016 | 0.0027 | 0.0038 | 0.0056 | 0.0075 | 38% |
| Pt–Pt | 2.767 | 2 | 0.0012 | 0.0017 | 0.0029 | 0.0041 | 0.0061 | 0.0080 | 41% |
| Pt–Pt | 2.781 | 1 | 0.0013 | 0.0018 | 0.0031 | 0.0045 | 0.0067 | 0.0088 | 37% |
| Pt–Pt | 2.782 | 2 | 0.0013 | 0.0019 | 0.0033 | 0.0047 | 0.0070 | 0.0092 | 38% |
| Pt–Pt | 2.790 | 2 | 0.0013 | 0.0019 | 0.0032 | 0.0046 | 0.0068 | 0.0091 | 38% |
| Pt–Pt | 2.796 | 2 | 0.0014 | 0.0020 | 0.0034 | 0.0049 | 0.0072 | 0.0095 | 39% |
| Pt–Pt | 2.796 | 1 | 0.0014 | 0.0021 | 0.0037 | 0.0053 | 0.0079 | 0.0104 | 34% |
| Pt–Pt | 2.797 | 2 | 0.0013 | 0.0018 | 0.0030 | 0.0044 | 0.0065 | 0.0086 | 33% |
| Pt–Pt | 2.799 | 2 | 0.0014 | 0.0020 | 0.0034 | 0.0049 | 0.0073 | 0.0097 | 37% |
| Pt–Pt | 2.799 | 2 | 0.0014 | 0.0021 | 0.0035 | 0.0051 | 0.0076 | 0.0101 | 36% |
| Pt–Pt | 2.806 | 2 | 0.0014 | 0.0020 | 0.0035 | 0.0051 | 0.0075 | 0.0099 | 36% |
| Pt–Pt | 2.807 | 1 | 0.0013 | 0.0019 | 0.0032 | 0.0047 | 0.0069 | 0.0092 | 34% |
| Pt–Pt | 2.807 | 2 | 0.0014 | 0.0020 | 0.0035 | 0.0051 | 0.0075 | 0.0100 | 37% |
| Pt–Pt | 2.809 | 2 | 0.0013 | 0.0020 | 0.0033 | 0.0048 | 0.0071 | 0.0095 | 36% |
| Pt–Pt | 2.819 | 1 | 0.0014 | 0.0021 | 0.0037 | 0.0054 | 0.0080 | 0.0106 | 32% |
| Pt–Pt | 2.820 | 2 | 0.0014 | 0.0021 | 0.0035 | 0.0051 | 0.0076 | 0.0101 | 32% |
| Pt–Pt | 2.821 | 1 | 0.0014 | 0.0021 | 0.0037 | 0.0054 | 0.0080 | 0.0106 | 30% |
| Pt–Pt | 2.825 | 2 | 0.0013 | 0.0019 | 0.0032 | 0.0046 | 0.0068 | 0.0090 | 30% |
| Pt–Pt | 2.825 | 1 | 0.0014 | 0.0020 | 0.0035 | 0.0051 | 0.0075 | 0.0099 | 32% |
| Pt–Pt | 2.826 | 2 | 0.0014 | 0.0021 | 0.0036 | 0.0052 | 0.0076 | 0.0101 | 30% |
| Pt–Pt | 2.828 | 2 | 0.0014 | 0.0020 | 0.0035 | 0.0050 | 0.0074 | 0.0099 | 28% |
| Pt–Pt | 2.834 | 2 | 0.0014 | 0.0022 | 0.0038 | 0.0055 | 0.0081 | 0.0107 | 30% |
| Pt–Pt | 2.835 | 1 | 0.0014 | 0.0021 | 0.0035 | 0.0051 | 0.0076 | 0.0101 | 29% |
| Pt–Pt | 2.835 | 1 | 0.0014 | 0.0021 | 0.0036 | 0.0053 | 0.0078 | 0.0104 | 33% |
| Pt–Pt | 2.836 | 2 | 0.0015 | 0.0022 | 0.0039 | 0.0057 | 0.0084 | 0.0111 | 32% |
| Pt–Pt | 2.837 | 1 | 0.0013 | 0.0020 | 0.0033 | 0.0049 | 0.0072 | 0.0095 | 28% |
| Pt–Pt | 2.843 | 1 | 0.0014 | 0.0021 | 0.0037 | 0.0054 | 0.0080 | 0.0106 | 30% |
| Pt–Pt | 2.847 | 2 | 0.0014 | 0.0020 | 0.0035 | 0.0050 | 0.0075 | 0.0099 | 27% |
| Pt–Pt | 2.849 | 2 | 0.0015 | 0.0023 | 0.0040 | 0.0058 | 0.0086 | 0.0114 | 29% |
| Pt–Pt | 2.857 | 1 | 0.0015 | 0.0023 | 0.0041 | 0.0059 | 0.0088 | 0.0116 | 28% |
| Pt–Pt | 2.858 | 2 | 0.0014 | 0.0022 | 0.0038 | 0.0056 | 0.0082 | 0.0109 | 26% |
| Pt–Pt | 2.890 | 2 | 0.0015 | 0.0023 | 0.0041 | 0.0059 | 0.0088 | 0.0117 | 23% |
| Pt–Pt | 2.896 | 2 | 0.0015 | 0.0024 | 0.0041 | 0.0060 | 0.0089 | 0.0119 | 24% |
| Pt–Pt | 2.920 | 1 | 0.0015 | 0.0025 | 0.0044 | 0.0064 | 0.0095 | 0.0126 | 19% |
| Pt–Pt | 2.921 | 1 | 0.0016 | 0.0026 | 0.0046 | 0.0068 | 0.0100 | 0.0133 | 16% |
| Pt–Pt | 2.924 | 1 | 0.0016 | 0.0026 | 0.0046 | 0.0068 | 0.0100 | 0.0133 | 19% |
| Pt–Pt | 2.942 | 1 | 0.0016 | 0.0025 | 0.0045 | 0.0066 | 0.0098 | 0.0130 | 14% |
| Pt–Pt | 2.944 | 1 | 0.0016 | 0.0026 | 0.0047 | 0.0068 | 0.0101 | 0.0134 | 18% |
| Pt–Pt | 2.946 | 1 | 0.0014 | 0.0021 | 0.0037 | 0.0054 | 0.0080 | 0.0106 | 19% |
| Pt–Pt | 2.951 | 1 | 0.0015 | 0.0024 | 0.0043 | 0.0063 | 0.0093 | 0.0124 | 17% |
| Pt–Pt | 2.971 | 1 | 0.0017 | 0.0029 | 0.0053 | 0.0078 | 0.0116 | 0.0153 | 14% |
| Pt–Pt | 2.981 | 1 | 0.0016 | 0.0026 | 0.0046 | 0.0067 | 0.0099 | 0.0132 | 14% |
| Pt–Pt | 2.982 | 1 | 0.0016 | 0.0026 | 0.0046 | 0.0068 | 0.0101 | 0.0134 | 13% |
| Pt–Pt | 3.035 | 1 | 0.0017 | 0.0028 | 0.0051 | 0.0074 | 0.0110 | 0.0146 | 9% |

Where a shell is narrow, a measurement sees its thermal σ² and the static variance of its lengths added together. By kind, and split at any gap of over 0.2 Å, these are:

| Pair | Contacts in the primitive cell | Mean length (Å) | Static variance (Å²) | Thermal σ² at 20 K (Å²) | At 300 K | Range of lengths (Å) | Range of σ² at 300 K |
| --- | --- | --- | --- | --- | --- | --- | --- |
| Tc–Tc | 15 | 2.670 | 0.0053 | 0.0019 | 0.0050 | 2.574 to 2.841 | 0.0034 to 0.0068 |
| Tc–Pt | 66 | 2.766 | 0.0059 | 0.0016 | 0.0046 | 2.605 to 2.944 | 0.0026 to 0.0071 |
| Gd–Pt | 24 | 2.866 | 0.0009 | 0.0013 | 0.0041 | 2.807 to 2.961 | 0.0036 to 0.0045 |
| Pt–Pt | 99 | 2.809 | 0.0049 | 0.0013 | 0.0049 | 2.690 to 3.035 | 0.0036 to 0.0078 |

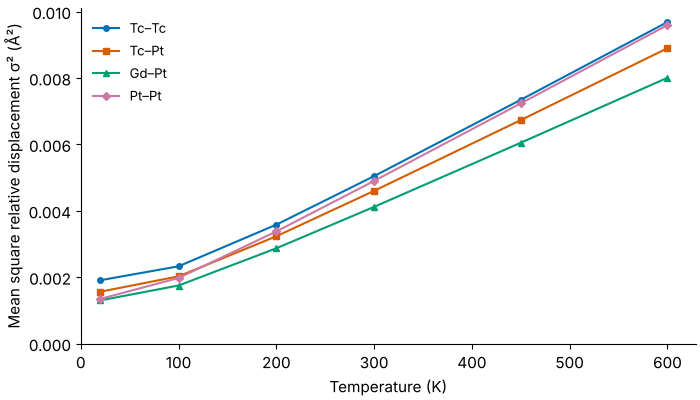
The mean σ² of each kind of near contact in ordering F3-1. A stiff bond has a small value that rises slowly.

#### Pair distribution

Every pair within 13.5 Å adds a Gaussian of variance σ² at its distance. With ρᵢⱼ(r) the pairs of two elements per Å and per atom, each counted from both of its atoms, ρ the atoms per Å³ and w an element's weight, G(r) = Σ wᵢ·wⱼ·ρᵢⱼ(r)/(⟨w⟩²·r) − 4πr·ρ. Here ρ = 1/15.354. For X-rays w is taken as the atomic number, and for neutrons it is the natural element's scattering length in pymatgen's table. At 300 K, in 1/Å²:

| r (Å) | X-rays | neutrons |
| --- | --- | --- |
| 1.20 | −0.98 | −0.98 |
| 1.30 | −1.06 | −1.06 |
| 1.40 | −1.15 | −1.15 |
| 1.50 | −1.23 | −1.23 |
| 1.60 | −1.31 | −1.31 |
| 1.70 | −1.39 | −1.39 |
| 1.80 | −1.47 | −1.47 |
| 1.90 | −1.56 | −1.56 |
| 2.00 | −1.64 | −1.64 |
| 2.10 | −1.72 | −1.72 |
| 2.20 | −1.80 | −1.80 |
| 2.30 | −1.88 | −1.88 |
| 2.40 | −1.96 | −1.96 |
| 2.50 | −1.90 | −1.83 |
| 2.60 | 0.16 | 0.61 |
| 2.70 | 9.30 | 9.87 |
| 2.80 | 14.29 | 13.88 |
| 2.90 | 7.13 | 6.54 |
| 3.00 | 0.03 | −0.08 |
| 3.10 | −2.15 | −2.17 |
| 3.20 | −2.59 | −2.59 |
| 3.30 | −2.70 | −2.70 |
| 3.40 | −2.78 | −2.78 |
| 3.50 | −2.86 | −2.86 |
| 3.60 | −2.88 | −2.87 |
| 3.70 | −2.30 | −2.28 |
| 3.80 | −0.28 | −0.26 |
| 3.90 | 1.89 | 1.88 |
| 4.00 | 0.40 | 0.34 |
| 4.10 | −1.42 | −1.47 |
| 4.20 | −2.55 | −2.57 |
| 4.30 | −3.29 | −3.30 |
| 4.40 | −3.57 | −3.57 |
| 4.50 | −3.37 | −3.34 |
| 4.60 | −0.99 | −0.78 |
| 4.70 | 5.43 | 5.83 |
| 4.80 | 11.05 | 11.07 |
| 4.90 | 8.90 | 8.58 |
| 5.00 | 2.49 | 2.36 |
| 5.10 | −2.02 | −2.04 |
| 5.20 | −3.91 | −3.91 |
| 5.30 | −3.82 | −3.80 |
| 5.40 | −1.47 | −1.40 |
| 5.50 | 1.11 | 1.19 |
| 5.60 | 1.61 | 1.54 |
| 5.70 | −0.43 | −0.49 |
| 5.80 | −3.16 | −3.17 |
| 5.90 | −4.29 | −4.27 |
| 6.00 | −2.88 | −2.84 |
| 6.10 | 2.83 | 2.86 |
| 6.20 | 7.39 | 7.28 |
| 6.30 | 3.54 | 3.41 |
| 6.40 | −0.43 | −0.42 |
| 6.50 | −3.11 | −3.04 |
| 6.60 | −4.19 | −4.14 |
| 6.70 | −3.17 | −3.13 |
| 6.80 | −2.21 | −2.23 |
| 6.90 | −2.51 | −2.53 |
| 7.00 | −4.10 | −4.08 |
| 7.10 | −3.88 | −3.82 |
| 7.20 | 2.35 | 2.44 |
| 7.30 | 11.15 | 11.11 |
| 7.40 | 13.01 | 12.85 |
| 7.50 | 7.00 | 6.99 |
| 7.60 | −1.24 | −1.14 |
| 7.70 | −4.58 | −4.53 |
| 7.80 | −3.96 | −4.01 |
| 7.90 | −4.43 | −4.46 |
| 8.00 | −5.18 | −5.15 |

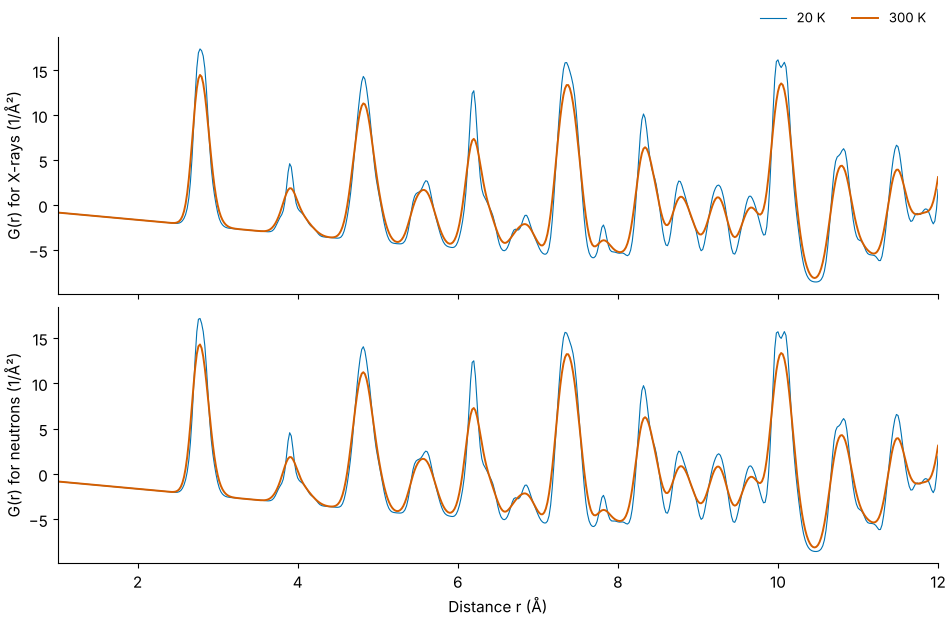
The reduced pair distribution function of ordering F3-1 at 20 and 300 K, weighted for X-rays and for neutrons. The peaks' widths come from harmonic vibration alone, with no instrument's blur.

#### Kinetic energies and isotopes

An atom's kinetic energy K is half of its share of every mode's energy, and its mean force constant is its mass times its mean square angular frequency. K exceeds the classical 3kT/2 by an amount that, when hot, goes as the force constant over the mass, so among one element's sites the stiffest draws the heavy isotopes most. Modes too soft to count elsewhere are given their classical energy here. For a nominal isotope one unit heavier than the element's mean mass m, whether or not it has one, ln β = (K/kT − 3/2)/(m + 1), to first order in the mass. For the first site below at 300 K that is (41.232/25.852 − 1.5)/(97.91 + 1) = 0.96×10⁻³. Between two phases at equilibrium the difference of their 1000 ln β is the vibrational part of the fractionation, per thousand. In the heaviest elements the nucleus's size matters more.

| Element | Atoms | Nearest neighbour (Å) | K at 20 K (meV) | K at 300 K | K at 600 K | Force constant (N/m) | 1000 ln β at 300 K | At 600 K |
| --- | --- | --- | --- | --- | --- | --- | --- | --- |
| Tc | 1 | 2.658 | 16.657 | 41.232 | 78.796 | 193 | 0.96 | 0.24 |
| Tc | 1 | 2.669 | 16.868 | 41.312 | 78.837 | 200 | 0.99 | 0.25 |
| Tc | 1 | 2.574 | 17.812 | 41.594 | 78.982 | 222 | 1.10 | 0.28 |
| Tc | 1 | 2.591 | 16.372 | 41.141 | 78.750 | 186 | 0.92 | 0.23 |
| Tc | 1 | 2.651 | 16.704 | 41.287 | 78.825 | 198 | 0.98 | 0.25 |
| Tc | 1 | 2.574 | 16.604 | 41.221 | 78.791 | 192 | 0.96 | 0.24 |
| Tc | 1 | 2.591 | 16.566 | 41.206 | 78.783 | 191 | 0.95 | 0.24 |
| Tc | 1 | 2.605 | 17.505 | 41.504 | 78.936 | 215 | 1.07 | 0.27 |
| Gd | 1 | 2.827 | 14.002 | 40.570 | 78.459 | 226 | 0.44 | 0.11 |
| Gd | 1 | 2.807 | 13.974 | 40.558 | 78.454 | 224 | 0.44 | 0.11 |
| Pt | 1 | 2.605 | 12.416 | 40.231 | 78.289 | 227 | 0.29 | 0.07 |
| Pt | 1 | 2.714 | 11.239 | 39.949 | 78.145 | 182 | 0.23 | 0.06 |
| Pt | 1 | 2.718 | 10.561 | 39.813 | 78.077 | 161 | 0.20 | 0.05 |
| Pt | 1 | 2.745 | 10.962 | 39.888 | 78.114 | 173 | 0.22 | 0.06 |
| Pt | 1 | 2.729 | 11.952 | 40.080 | 78.211 | 203 | 0.26 | 0.06 |
| Pt | 1 | 2.651 | 12.274 | 40.188 | 78.266 | 220 | 0.28 | 0.07 |
| Pt | 1 | 2.658 | 11.957 | 40.102 | 78.223 | 207 | 0.26 | 0.07 |
| Pt | 1 | 2.735 | 11.075 | 39.907 | 78.124 | 176 | 0.22 | 0.06 |
| Pt | 1 | 2.704 | 11.650 | 40.052 | 78.197 | 199 | 0.25 | 0.06 |
| Pt | 1 | 2.712 | 11.623 | 40.016 | 78.179 | 193 | 0.24 | 0.06 |
| Pt | 1 | 2.713 | 12.040 | 40.112 | 78.228 | 208 | 0.26 | 0.07 |
| Pt | 1 | 2.658 | 12.246 | 40.168 | 78.256 | 217 | 0.27 | 0.07 |
| Pt | 1 | 2.702 | 10.814 | 39.862 | 78.101 | 169 | 0.21 | 0.05 |
| Pt | 1 | 2.669 | 11.784 | 40.064 | 78.203 | 201 | 0.25 | 0.06 |
| Pt | 1 | 2.738 | 11.038 | 39.904 | 78.122 | 176 | 0.22 | 0.06 |
| Pt | 1 | 2.677 | 11.331 | 39.972 | 78.157 | 186 | 0.24 | 0.06 |
| Pt | 1 | 2.687 | 12.390 | 40.201 | 78.273 | 222 | 0.28 | 0.07 |
| Pt | 1 | 2.738 | 11.575 | 40.010 | 78.176 | 192 | 0.24 | 0.06 |
| Pt | 1 | 2.676 | 11.787 | 40.067 | 78.205 | 201 | 0.25 | 0.06 |
| Pt | 1 | 2.702 | 10.472 | 39.797 | 78.068 | 159 | 0.20 | 0.05 |
| Pt | 1 | 2.790 | 10.905 | 39.888 | 78.114 | 173 | 0.22 | 0.06 |
| Pt | 1 | 2.743 | 10.812 | 39.859 | 78.099 | 168 | 0.21 | 0.05 |
| Pt | 1 | 2.690 | 11.469 | 39.997 | 78.169 | 190 | 0.24 | 0.06 |
| Pt | 1 | 2.755 | 11.388 | 39.970 | 78.156 | 186 | 0.24 | 0.06 |

### Ordering F3-8

The phonons are the learned potential's, from a supercell of 2686 atoms and a mesh of 16×6×4 wave vectors. Distances are those of its static structure, with no thermal expansion.

#### Near contacts

Each row is a set of contacts that symmetry makes equal, in the first shell of its two elements. Two elements are listed if their shortest distance is within 1.25 times the larger of their nearest-neighbour distances. A shell ends at the widest gap in their distances that begins within 1.35 times the shortest. σ² is in Å². The last column is the share of the two atoms' separate motion at 300 K that their moving together removes.

| Pair | Length (Å) | In the primitive cell | σ² at 20 K | σ² at 100 K | σ² at 200 K | σ² at 300 K | σ² at 450 K | σ² at 600 K | Correlation |
| --- | --- | --- | --- | --- | --- | --- | --- | --- | --- |
| Tc–Tc | 2.588 | 1 | 0.0017 | 0.0020 | 0.0029 | 0.0040 | 0.0057 | 0.0075 | 42% |
| Tc–Tc | 2.622 | 2 | 0.0019 | 0.0023 | 0.0035 | 0.0050 | 0.0072 | 0.0095 | 30% |
| Tc–Tc | 2.634 | 2 | 0.0018 | 0.0022 | 0.0033 | 0.0046 | 0.0067 | 0.0088 | 32% |
| Tc–Tc | 2.645 | 1 | 0.0018 | 0.0021 | 0.0032 | 0.0044 | 0.0064 | 0.0085 | 36% |
| Tc–Tc | 2.660 | 2 | 0.0020 | 0.0024 | 0.0037 | 0.0052 | 0.0076 | 0.0100 | 28% |
| Tc–Tc | 2.663 | 2 | 0.0020 | 0.0025 | 0.0039 | 0.0056 | 0.0081 | 0.0108 | 23% |
| Tc–Tc | 2.700 | 1 | 0.0021 | 0.0026 | 0.0041 | 0.0059 | 0.0086 | 0.0114 | 23% |
| Tc–Tc | 2.702 | 2 | 0.0021 | 0.0026 | 0.0041 | 0.0059 | 0.0086 | 0.0114 | 19% |
| Tc–Tc | 2.842 | 2 | 0.0023 | 0.0031 | 0.0050 | 0.0072 | 0.0106 | 0.0141 | 6% |
| Tc–Pt | 2.613 | 1 | 0.0012 | 0.0014 | 0.0019 | 0.0026 | 0.0038 | 0.0050 | 54% |
| Tc–Pt | 2.638 | 1 | 0.0013 | 0.0015 | 0.0022 | 0.0031 | 0.0045 | 0.0059 | 54% |
| Tc–Pt | 2.658 | 1 | 0.0013 | 0.0015 | 0.0022 | 0.0031 | 0.0044 | 0.0058 | 51% |
| Tc–Pt | 2.659 | 1 | 0.0014 | 0.0016 | 0.0024 | 0.0034 | 0.0049 | 0.0065 | 52% |
| Tc–Pt | 2.672 | 1 | 0.0014 | 0.0016 | 0.0024 | 0.0034 | 0.0050 | 0.0065 | 47% |
| Tc–Pt | 2.689 | 1 | 0.0014 | 0.0017 | 0.0026 | 0.0036 | 0.0053 | 0.0069 | 45% |
| Tc–Pt | 2.690 | 1 | 0.0014 | 0.0016 | 0.0025 | 0.0035 | 0.0051 | 0.0067 | 44% |
| Tc–Pt | 2.692 | 1 | 0.0015 | 0.0018 | 0.0028 | 0.0040 | 0.0058 | 0.0077 | 44% |
| Tc–Pt | 2.695 | 2 | 0.0014 | 0.0017 | 0.0025 | 0.0035 | 0.0051 | 0.0067 | 45% |
| Tc–Pt | 2.697 | 1 | 0.0015 | 0.0018 | 0.0028 | 0.0039 | 0.0057 | 0.0075 | 43% |
| Tc–Pt | 2.698 | 1 | 0.0015 | 0.0018 | 0.0028 | 0.0039 | 0.0057 | 0.0076 | 39% |
| Tc–Pt | 2.704 | 1 | 0.0014 | 0.0016 | 0.0024 | 0.0034 | 0.0049 | 0.0064 | 44% |
| Tc–Pt | 2.709 | 2 | 0.0014 | 0.0017 | 0.0026 | 0.0037 | 0.0054 | 0.0071 | 41% |
| Tc–Pt | 2.715 | 1 | 0.0015 | 0.0019 | 0.0029 | 0.0041 | 0.0060 | 0.0080 | 40% |
| Tc–Pt | 2.722 | 2 | 0.0015 | 0.0018 | 0.0028 | 0.0040 | 0.0058 | 0.0076 | 40% |
| Tc–Pt | 2.726 | 2 | 0.0015 | 0.0018 | 0.0029 | 0.0040 | 0.0059 | 0.0078 | 39% |
| Tc–Pt | 2.728 | 2 | 0.0015 | 0.0019 | 0.0029 | 0.0041 | 0.0060 | 0.0079 | 39% |
| Tc–Pt | 2.732 | 2 | 0.0016 | 0.0020 | 0.0031 | 0.0045 | 0.0065 | 0.0086 | 35% |
| Tc–Pt | 2.735 | 2 | 0.0015 | 0.0020 | 0.0031 | 0.0044 | 0.0064 | 0.0085 | 36% |
| Tc–Pt | 2.737 | 2 | 0.0015 | 0.0018 | 0.0027 | 0.0038 | 0.0056 | 0.0074 | 38% |
| Tc–Pt | 2.744 | 1 | 0.0016 | 0.0022 | 0.0035 | 0.0050 | 0.0073 | 0.0097 | 32% |
| Tc–Pt | 2.745 | 2 | 0.0015 | 0.0019 | 0.0030 | 0.0043 | 0.0063 | 0.0083 | 36% |
| Tc–Pt | 2.745 | 2 | 0.0015 | 0.0019 | 0.0031 | 0.0043 | 0.0063 | 0.0084 | 36% |
| Tc–Pt | 2.749 | 2 | 0.0015 | 0.0020 | 0.0031 | 0.0044 | 0.0064 | 0.0085 | 33% |
| Tc–Pt | 2.750 | 2 | 0.0015 | 0.0019 | 0.0031 | 0.0044 | 0.0064 | 0.0084 | 36% |
| Tc–Pt | 2.756 | 1 | 0.0016 | 0.0021 | 0.0034 | 0.0048 | 0.0070 | 0.0093 | 31% |
| Tc–Pt | 2.756 | 2 | 0.0016 | 0.0021 | 0.0033 | 0.0048 | 0.0070 | 0.0092 | 33% |
| Tc–Pt | 2.763 | 1 | 0.0016 | 0.0021 | 0.0033 | 0.0047 | 0.0069 | 0.0091 | 33% |
| Tc–Pt | 2.767 | 1 | 0.0015 | 0.0020 | 0.0032 | 0.0045 | 0.0065 | 0.0087 | 33% |
| Tc–Pt | 2.778 | 1 | 0.0017 | 0.0023 | 0.0037 | 0.0054 | 0.0079 | 0.0104 | 31% |
| Tc–Pt | 2.783 | 2 | 0.0017 | 0.0022 | 0.0037 | 0.0052 | 0.0077 | 0.0101 | 28% |
| Tc–Pt | 2.797 | 1 | 0.0017 | 0.0023 | 0.0037 | 0.0053 | 0.0078 | 0.0104 | 27% |
| Tc–Pt | 2.807 | 1 | 0.0017 | 0.0023 | 0.0039 | 0.0055 | 0.0081 | 0.0107 | 27% |
| Tc–Pt | 2.819 | 2 | 0.0018 | 0.0024 | 0.0040 | 0.0058 | 0.0085 | 0.0113 | 25% |
| Tc–Pt | 2.825 | 2 | 0.0017 | 0.0023 | 0.0038 | 0.0054 | 0.0080 | 0.0105 | 24% |
| Tc–Pt | 2.827 | 2 | 0.0017 | 0.0023 | 0.0038 | 0.0055 | 0.0080 | 0.0106 | 26% |
| Tc–Pt | 2.828 | 1 | 0.0017 | 0.0024 | 0.0039 | 0.0056 | 0.0083 | 0.0110 | 22% |
| Tc–Pt | 2.833 | 1 | 0.0018 | 0.0024 | 0.0040 | 0.0058 | 0.0086 | 0.0113 | 21% |
| Tc–Pt | 2.834 | 1 | 0.0018 | 0.0025 | 0.0042 | 0.0061 | 0.0090 | 0.0119 | 24% |
| Tc–Pt | 2.840 | 2 | 0.0018 | 0.0024 | 0.0040 | 0.0058 | 0.0086 | 0.0113 | 21% |
| Tc–Pt | 2.841 | 2 | 0.0018 | 0.0024 | 0.0041 | 0.0058 | 0.0086 | 0.0114 | 21% |
| Tc–Pt | 2.873 | 2 | 0.0017 | 0.0024 | 0.0040 | 0.0057 | 0.0084 | 0.0112 | 19% |
| Tc–Pt | 2.898 | 1 | 0.0018 | 0.0026 | 0.0043 | 0.0062 | 0.0091 | 0.0121 | 16% |
| Tc–Pt | 2.933 | 1 | 0.0019 | 0.0029 | 0.0051 | 0.0073 | 0.0108 | 0.0144 | 14% |
| Tc–Pt | 2.941 | 1 | 0.0019 | 0.0028 | 0.0048 | 0.0069 | 0.0102 | 0.0135 | 11% |
| Tc–Pt | 2.946 | 1 | 0.0018 | 0.0025 | 0.0041 | 0.0059 | 0.0086 | 0.0114 | 16% |
| Gd–Pt | 2.812 | 1 | 0.0012 | 0.0016 | 0.0026 | 0.0037 | 0.0054 | 0.0071 | 43% |
| Gd–Pt | 2.833 | 2 | 0.0013 | 0.0017 | 0.0029 | 0.0041 | 0.0060 | 0.0080 | 45% |
| Gd–Pt | 2.836 | 1 | 0.0013 | 0.0017 | 0.0027 | 0.0038 | 0.0056 | 0.0074 | 41% |
| Gd–Pt | 2.840 | 1 | 0.0013 | 0.0017 | 0.0028 | 0.0040 | 0.0059 | 0.0078 | 40% |
| Gd–Pt | 2.846 | 2 | 0.0013 | 0.0017 | 0.0027 | 0.0039 | 0.0057 | 0.0075 | 42% |
| Gd–Pt | 2.856 | 2 | 0.0013 | 0.0018 | 0.0029 | 0.0042 | 0.0061 | 0.0081 | 43% |
| Gd–Pt | 2.857 | 2 | 0.0013 | 0.0018 | 0.0029 | 0.0042 | 0.0061 | 0.0081 | 42% |
| Gd–Pt | 2.859 | 2 | 0.0013 | 0.0018 | 0.0030 | 0.0044 | 0.0064 | 0.0085 | 43% |
| Gd–Pt | 2.861 | 1 | 0.0013 | 0.0017 | 0.0028 | 0.0040 | 0.0059 | 0.0078 | 38% |
| Gd–Pt | 2.868 | 1 | 0.0013 | 0.0017 | 0.0028 | 0.0040 | 0.0059 | 0.0077 | 39% |
| Gd–Pt | 2.869 | 2 | 0.0014 | 0.0019 | 0.0031 | 0.0045 | 0.0066 | 0.0087 | 42% |
| Gd–Pt | 2.883 | 2 | 0.0013 | 0.0018 | 0.0030 | 0.0043 | 0.0063 | 0.0084 | 40% |
| Gd–Pt | 2.886 | 1 | 0.0013 | 0.0017 | 0.0028 | 0.0039 | 0.0058 | 0.0077 | 37% |
| Gd–Pt | 2.899 | 1 | 0.0013 | 0.0018 | 0.0030 | 0.0044 | 0.0064 | 0.0085 | 35% |
| Gd–Pt | 2.900 | 2 | 0.0013 | 0.0018 | 0.0030 | 0.0043 | 0.0063 | 0.0083 | 39% |
| Gd–Pt | 2.956 | 1 | 0.0013 | 0.0017 | 0.0029 | 0.0041 | 0.0061 | 0.0080 | 31% |
| Pt–Pt | 2.687 | 1 | 0.0012 | 0.0015 | 0.0025 | 0.0035 | 0.0052 | 0.0069 | 54% |
| Pt–Pt | 2.693 | 1 | 0.0012 | 0.0015 | 0.0025 | 0.0036 | 0.0052 | 0.0069 | 55% |
| Pt–Pt | 2.694 | 2 | 0.0011 | 0.0014 | 0.0023 | 0.0033 | 0.0048 | 0.0064 | 50% |
| Pt–Pt | 2.703 | 1 | 0.0013 | 0.0017 | 0.0029 | 0.0042 | 0.0062 | 0.0082 | 50% |
| Pt–Pt | 2.714 | 1 | 0.0011 | 0.0015 | 0.0024 | 0.0035 | 0.0051 | 0.0067 | 49% |
| Pt–Pt | 2.718 | 2 | 0.0012 | 0.0016 | 0.0026 | 0.0038 | 0.0055 | 0.0073 | 46% |
| Pt–Pt | 2.722 | 1 | 0.0012 | 0.0016 | 0.0027 | 0.0039 | 0.0057 | 0.0076 | 46% |
| Pt–Pt | 2.723 | 2 | 0.0012 | 0.0016 | 0.0026 | 0.0037 | 0.0055 | 0.0073 | 46% |
| Pt–Pt | 2.734 | 2 | 0.0012 | 0.0017 | 0.0028 | 0.0040 | 0.0058 | 0.0077 | 45% |
| Pt–Pt | 2.752 | 2 | 0.0012 | 0.0017 | 0.0028 | 0.0040 | 0.0059 | 0.0078 | 41% |
| Pt–Pt | 2.753 | 2 | 0.0013 | 0.0018 | 0.0029 | 0.0043 | 0.0063 | 0.0083 | 42% |
| Pt–Pt | 2.754 | 2 | 0.0012 | 0.0017 | 0.0028 | 0.0040 | 0.0059 | 0.0079 | 42% |
| Pt–Pt | 2.756 | 1 | 0.0013 | 0.0018 | 0.0031 | 0.0045 | 0.0066 | 0.0088 | 40% |
| Pt–Pt | 2.757 | 2 | 0.0013 | 0.0017 | 0.0029 | 0.0042 | 0.0062 | 0.0082 | 42% |
| Pt–Pt | 2.758 | 2 | 0.0012 | 0.0017 | 0.0028 | 0.0040 | 0.0059 | 0.0079 | 39% |
| Pt–Pt | 2.759 | 2 | 0.0013 | 0.0017 | 0.0029 | 0.0042 | 0.0062 | 0.0082 | 40% |
| Pt–Pt | 2.760 | 2 | 0.0013 | 0.0018 | 0.0031 | 0.0045 | 0.0066 | 0.0087 | 43% |
| Pt–Pt | 2.762 | 2 | 0.0012 | 0.0016 | 0.0026 | 0.0038 | 0.0056 | 0.0074 | 39% |
| Pt–Pt | 2.763 | 1 | 0.0012 | 0.0016 | 0.0027 | 0.0039 | 0.0058 | 0.0076 | 42% |
| Pt–Pt | 2.765 | 2 | 0.0013 | 0.0018 | 0.0030 | 0.0043 | 0.0063 | 0.0084 | 41% |
| Pt–Pt | 2.770 | 2 | 0.0013 | 0.0017 | 0.0029 | 0.0042 | 0.0062 | 0.0082 | 40% |
| Pt–Pt | 2.773 | 1 | 0.0013 | 0.0019 | 0.0032 | 0.0046 | 0.0068 | 0.0090 | 43% |
| Pt–Pt | 2.774 | 1 | 0.0013 | 0.0019 | 0.0032 | 0.0046 | 0.0068 | 0.0090 | 42% |
| Pt–Pt | 2.779 | 2 | 0.0013 | 0.0019 | 0.0031 | 0.0046 | 0.0067 | 0.0089 | 39% |
| Pt–Pt | 2.781 | 1 | 0.0014 | 0.0021 | 0.0035 | 0.0051 | 0.0076 | 0.0101 | 37% |
| Pt–Pt | 2.784 | 2 | 0.0013 | 0.0019 | 0.0033 | 0.0048 | 0.0071 | 0.0094 | 38% |
| Pt–Pt | 2.796 | 2 | 0.0014 | 0.0020 | 0.0034 | 0.0050 | 0.0074 | 0.0098 | 37% |
| Pt–Pt | 2.797 | 2 | 0.0014 | 0.0020 | 0.0035 | 0.0051 | 0.0075 | 0.0099 | 38% |
| Pt–Pt | 2.799 | 2 | 0.0014 | 0.0020 | 0.0034 | 0.0050 | 0.0073 | 0.0097 | 38% |
| Pt–Pt | 2.801 | 1 | 0.0014 | 0.0020 | 0.0033 | 0.0048 | 0.0072 | 0.0095 | 35% |
| Pt–Pt | 2.802 | 2 | 0.0014 | 0.0020 | 0.0035 | 0.0051 | 0.0075 | 0.0099 | 38% |
| Pt–Pt | 2.803 | 1 | 0.0014 | 0.0020 | 0.0034 | 0.0050 | 0.0073 | 0.0097 | 34% |
| Pt–Pt | 2.806 | 2 | 0.0014 | 0.0020 | 0.0035 | 0.0051 | 0.0075 | 0.0099 | 34% |
| Pt–Pt | 2.807 | 2 | 0.0014 | 0.0020 | 0.0034 | 0.0050 | 0.0073 | 0.0097 | 37% |
| Pt–Pt | 2.808 | 1 | 0.0012 | 0.0017 | 0.0029 | 0.0041 | 0.0061 | 0.0081 | 32% |
| Pt–Pt | 2.811 | 2 | 0.0014 | 0.0021 | 0.0037 | 0.0054 | 0.0080 | 0.0106 | 35% |
| Pt–Pt | 2.813 | 1 | 0.0014 | 0.0020 | 0.0034 | 0.0049 | 0.0073 | 0.0097 | 34% |
| Pt–Pt | 2.815 | 1 | 0.0014 | 0.0020 | 0.0035 | 0.0050 | 0.0074 | 0.0098 | 34% |
| Pt–Pt | 2.816 | 1 | 0.0014 | 0.0022 | 0.0038 | 0.0055 | 0.0081 | 0.0108 | 34% |
| Pt–Pt | 2.816 | 2 | 0.0013 | 0.0019 | 0.0032 | 0.0046 | 0.0067 | 0.0089 | 31% |
| Pt–Pt | 2.826 | 2 | 0.0014 | 0.0021 | 0.0036 | 0.0052 | 0.0077 | 0.0102 | 30% |
| Pt–Pt | 2.832 | 2 | 0.0014 | 0.0021 | 0.0036 | 0.0052 | 0.0076 | 0.0101 | 32% |
| Pt–Pt | 2.834 | 2 | 0.0013 | 0.0019 | 0.0033 | 0.0048 | 0.0071 | 0.0094 | 31% |
| Pt–Pt | 2.840 | 2 | 0.0015 | 0.0023 | 0.0040 | 0.0058 | 0.0085 | 0.0113 | 32% |
| Pt–Pt | 2.841 | 2 | 0.0014 | 0.0021 | 0.0036 | 0.0052 | 0.0077 | 0.0103 | 27% |
| Pt–Pt | 2.842 | 1 | 0.0015 | 0.0023 | 0.0040 | 0.0058 | 0.0086 | 0.0114 | 27% |
| Pt–Pt | 2.843 | 2 | 0.0014 | 0.0022 | 0.0038 | 0.0056 | 0.0083 | 0.0110 | 29% |
| Pt–Pt | 2.847 | 1 | 0.0014 | 0.0021 | 0.0036 | 0.0052 | 0.0077 | 0.0102 | 28% |
| Pt–Pt | 2.852 | 1 | 0.0015 | 0.0023 | 0.0041 | 0.0060 | 0.0088 | 0.0117 | 27% |
| Pt–Pt | 2.853 | 1 | 0.0013 | 0.0018 | 0.0031 | 0.0045 | 0.0066 | 0.0088 | 28% |
| Pt–Pt | 2.853 | 2 | 0.0013 | 0.0019 | 0.0032 | 0.0047 | 0.0069 | 0.0092 | 26% |
| Pt–Pt | 2.865 | 2 | 0.0014 | 0.0021 | 0.0037 | 0.0053 | 0.0079 | 0.0105 | 25% |
| Pt–Pt | 2.873 | 2 | 0.0015 | 0.0023 | 0.0039 | 0.0058 | 0.0085 | 0.0113 | 25% |
| Pt–Pt | 2.874 | 1 | 0.0015 | 0.0023 | 0.0040 | 0.0059 | 0.0087 | 0.0115 | 23% |
| Pt–Pt | 2.882 | 2 | 0.0015 | 0.0023 | 0.0041 | 0.0060 | 0.0088 | 0.0117 | 25% |
| Pt–Pt | 2.894 | 1 | 0.0015 | 0.0024 | 0.0042 | 0.0061 | 0.0091 | 0.0121 | 22% |
| Pt–Pt | 2.931 | 1 | 0.0014 | 0.0021 | 0.0036 | 0.0053 | 0.0078 | 0.0104 | 19% |
| Pt–Pt | 2.948 | 1 | 0.0015 | 0.0024 | 0.0043 | 0.0063 | 0.0093 | 0.0123 | 17% |
| Pt–Pt | 2.948 | 1 | 0.0015 | 0.0025 | 0.0044 | 0.0065 | 0.0096 | 0.0127 | 15% |
| Pt–Pt | 2.962 | 1 | 0.0016 | 0.0028 | 0.0050 | 0.0073 | 0.0108 | 0.0144 | 14% |
| Pt–Pt | 2.966 | 1 | 0.0017 | 0.0029 | 0.0052 | 0.0077 | 0.0114 | 0.0151 | 15% |
| Pt–Pt | 2.983 | 1 | 0.0017 | 0.0029 | 0.0053 | 0.0077 | 0.0115 | 0.0153 | 10% |
| Pt–Pt | 2.992 | 1 | 0.0017 | 0.0029 | 0.0051 | 0.0075 | 0.0112 | 0.0149 | 13% |
| Pt–Pt | 3.003 | 1 | 0.0016 | 0.0027 | 0.0048 | 0.0071 | 0.0105 | 0.0140 | 12% |
| Pt–Pt | 3.043 | 1 | 0.0017 | 0.0029 | 0.0053 | 0.0077 | 0.0115 | 0.0153 | 7% |

Where a shell is narrow, a measurement sees its thermal σ² and the static variance of its lengths added together. By kind, and split at any gap of over 0.2 Å, these are:

| Pair | Contacts in the primitive cell | Mean length (Å) | Static variance (Å²) | Thermal σ² at 20 K (Å²) | At 300 K | Range of lengths (Å) | Range of σ² at 300 K |
| --- | --- | --- | --- | --- | --- | --- | --- |
| Tc–Tc | 15 | 2.679 | 0.0051 | 0.0020 | 0.0054 | 2.588 to 2.842 | 0.0040 to 0.0072 |
| Tc–Pt | 66 | 2.764 | 0.0050 | 0.0016 | 0.0047 | 2.613 to 2.946 | 0.0026 to 0.0073 |
| Gd–Pt | 24 | 2.865 | 0.0009 | 0.0013 | 0.0041 | 2.812 to 2.956 | 0.0037 to 0.0045 |
| Pt–Pt | 99 | 2.809 | 0.0051 | 0.0013 | 0.0049 | 2.687 to 3.043 | 0.0033 to 0.0077 |

#### Pair distribution

Every pair within 13.5 Å adds a Gaussian of variance σ² at its distance. With ρᵢⱼ(r) the pairs of two elements per Å and per atom, each counted from both of its atoms, ρ the atoms per Å³ and w an element's weight, G(r) = Σ wᵢ·wⱼ·ρᵢⱼ(r)/(⟨w⟩²·r) − 4πr·ρ. Here ρ = 1/15.353. For X-rays w is taken as the atomic number, and for neutrons it is the natural element's scattering length in pymatgen's table. At 300 K, in 1/Å²:

| r (Å) | X-rays | neutrons |
| --- | --- | --- |
| 1.20 | −0.98 | −0.98 |
| 1.30 | −1.06 | −1.06 |
| 1.40 | −1.15 | −1.15 |
| 1.50 | −1.23 | −1.23 |
| 1.60 | −1.31 | −1.31 |
| 1.70 | −1.39 | −1.39 |
| 1.80 | −1.47 | −1.47 |
| 1.90 | −1.56 | −1.56 |
| 2.00 | −1.64 | −1.64 |
| 2.10 | −1.72 | −1.72 |
| 2.20 | −1.80 | −1.80 |
| 2.30 | −1.88 | −1.88 |
| 2.40 | −1.96 | −1.96 |
| 2.50 | −1.92 | −1.86 |
| 2.60 | 0.12 | 0.54 |
| 2.70 | 9.32 | 9.91 |
| 2.80 | 14.54 | 14.17 |
| 2.90 | 7.05 | 6.45 |
| 3.00 | −0.14 | −0.27 |
| 3.10 | −2.11 | −2.13 |
| 3.20 | −2.57 | −2.57 |
| 3.30 | −2.70 | −2.70 |
| 3.40 | −2.78 | −2.78 |
| 3.50 | −2.86 | −2.86 |
| 3.60 | −2.85 | −2.84 |
| 3.70 | −2.31 | −2.29 |
| 3.80 | −0.38 | −0.36 |
| 3.90 | 1.91 | 1.90 |
| 4.00 | 0.46 | 0.41 |
| 4.10 | −1.40 | −1.44 |
| 4.20 | −2.59 | −2.61 |
| 4.30 | −3.30 | −3.31 |
| 4.40 | −3.57 | −3.57 |
| 4.50 | −3.38 | −3.35 |
| 4.60 | −1.02 | −0.83 |
| 4.70 | 5.43 | 5.82 |
| 4.80 | 11.12 | 11.11 |
| 4.90 | 8.98 | 8.69 |
| 5.00 | 2.51 | 2.38 |
| 5.10 | −2.13 | −2.14 |
| 5.20 | −3.92 | −3.91 |
| 5.30 | −3.80 | −3.77 |
| 5.40 | −1.63 | −1.57 |
| 5.50 | 1.16 | 1.23 |
| 5.60 | 1.80 | 1.75 |
| 5.70 | −0.47 | −0.55 |
| 5.80 | −3.19 | −3.20 |
| 5.90 | −4.30 | −4.28 |
| 6.00 | −2.82 | −2.78 |
| 6.10 | 3.04 | 3.09 |
| 6.20 | 6.95 | 6.84 |
| 6.30 | 3.40 | 3.26 |
| 6.40 | −0.17 | −0.17 |
| 6.50 | −3.10 | −3.04 |
| 6.60 | −4.25 | −4.20 |
| 6.70 | −3.17 | −3.16 |
| 6.80 | −2.08 | −2.10 |
| 6.90 | −2.51 | −2.54 |
| 7.00 | −4.08 | −4.06 |
| 7.10 | −3.84 | −3.75 |
| 7.20 | 2.35 | 2.49 |
| 7.30 | 10.93 | 10.87 |
| 7.40 | 12.94 | 12.77 |
| 7.50 | 7.05 | 7.02 |
| 7.60 | −1.10 | −1.02 |
| 7.70 | −4.44 | −4.41 |
| 7.80 | −3.92 | −3.96 |
| 7.90 | −4.50 | −4.54 |
| 8.00 | −5.25 | −5.22 |

#### Kinetic energies and isotopes

An atom's kinetic energy K is half of its share of every mode's energy, and its mean force constant is its mass times its mean square angular frequency. K exceeds the classical 3kT/2 by an amount that, when hot, goes as the force constant over the mass, so among one element's sites the stiffest draws the heavy isotopes most. Modes too soft to count elsewhere are given their classical energy here. For a nominal isotope one unit heavier than the element's mean mass m, whether or not it has one, ln β = (K/kT − 3/2)/(m + 1), to first order in the mass. For the first site below at 300 K that is (41.309/25.852 − 1.5)/(97.91 + 1) = 0.99×10⁻³. Between two phases at equilibrium the difference of their 1000 ln β is the vibrational part of the fractionation, per thousand. In the heaviest elements the nucleus's size matters more.

| Element | Atoms | Nearest neighbour (Å) | K at 20 K (meV) | K at 300 K | K at 600 K | Force constant (N/m) | 1000 ln β at 300 K | At 600 K |
| --- | --- | --- | --- | --- | --- | --- | --- | --- |
| Tc | 1 | 2.613 | 16.873 | 41.309 | 78.836 | 199 | 0.99 | 0.25 |
| Tc | 1 | 2.645 | 16.462 | 41.210 | 78.786 | 192 | 0.95 | 0.24 |
| Tc | 1 | 2.588 | 16.588 | 41.208 | 78.784 | 191 | 0.95 | 0.24 |
| Tc | 1 | 2.634 | 16.898 | 41.294 | 78.828 | 198 | 0.98 | 0.25 |
| Tc | 1 | 2.658 | 16.494 | 41.222 | 78.792 | 193 | 0.96 | 0.24 |
| Tc | 1 | 2.622 | 16.428 | 41.170 | 78.764 | 188 | 0.94 | 0.24 |
| Tc | 1 | 2.588 | 16.205 | 41.104 | 78.731 | 183 | 0.91 | 0.23 |
| Tc | 1 | 2.622 | 16.920 | 41.309 | 78.835 | 199 | 0.99 | 0.25 |
| Gd | 1 | 2.833 | 13.967 | 40.561 | 78.455 | 225 | 0.44 | 0.11 |
| Gd | 1 | 2.812 | 13.998 | 40.564 | 78.457 | 225 | 0.44 | 0.11 |
| Pt | 1 | 2.638 | 12.010 | 40.138 | 78.241 | 212 | 0.27 | 0.07 |
| Pt | 1 | 2.714 | 11.074 | 39.916 | 78.128 | 177 | 0.22 | 0.06 |
| Pt | 1 | 2.756 | 10.592 | 39.816 | 78.078 | 162 | 0.20 | 0.05 |
| Pt | 1 | 2.718 | 10.780 | 39.860 | 78.100 | 169 | 0.21 | 0.05 |
| Pt | 1 | 2.698 | 12.182 | 40.130 | 78.236 | 211 | 0.27 | 0.07 |
| Pt | 1 | 2.658 | 12.223 | 40.176 | 78.260 | 218 | 0.28 | 0.07 |
| Pt | 1 | 2.689 | 12.192 | 40.154 | 78.249 | 215 | 0.27 | 0.07 |
| Pt | 1 | 2.672 | 11.977 | 40.104 | 78.223 | 207 | 0.26 | 0.07 |
| Pt | 1 | 2.690 | 11.531 | 40.013 | 78.178 | 193 | 0.24 | 0.06 |
| Pt | 1 | 2.715 | 11.872 | 40.084 | 78.213 | 204 | 0.26 | 0.06 |
| Pt | 1 | 2.752 | 11.350 | 39.956 | 78.149 | 184 | 0.23 | 0.06 |
| Pt | 1 | 2.613 | 12.725 | 40.286 | 78.316 | 236 | 0.30 | 0.07 |
| Pt | 1 | 2.703 | 10.744 | 39.851 | 78.096 | 167 | 0.21 | 0.05 |
| Pt | 1 | 2.687 | 11.322 | 39.969 | 78.155 | 186 | 0.23 | 0.06 |
| Pt | 1 | 2.763 | 10.858 | 39.868 | 78.104 | 170 | 0.22 | 0.05 |
| Pt | 1 | 2.692 | 11.500 | 39.994 | 78.168 | 190 | 0.24 | 0.06 |
| Pt | 1 | 2.695 | 12.193 | 40.157 | 78.251 | 215 | 0.27 | 0.07 |
| Pt | 1 | 2.697 | 11.661 | 40.029 | 78.186 | 195 | 0.25 | 0.06 |
| Pt | 1 | 2.659 | 11.608 | 40.039 | 78.191 | 197 | 0.25 | 0.06 |
| Pt | 1 | 2.703 | 10.482 | 39.799 | 78.069 | 159 | 0.20 | 0.05 |
| Pt | 1 | 2.779 | 10.938 | 39.895 | 78.118 | 174 | 0.22 | 0.06 |
| Pt | 1 | 2.744 | 10.830 | 39.862 | 78.101 | 169 | 0.21 | 0.05 |
| Pt | 1 | 2.693 | 11.421 | 39.987 | 78.164 | 189 | 0.24 | 0.06 |
| Pt | 1 | 2.753 | 11.309 | 39.957 | 78.149 | 184 | 0.23 | 0.06 |

### Limits

The motion is harmonic, so the peaks are symmetric. These values have no error bar of their own. The potential has no spins, so magnetic order, its heat capacity and its coupling to the lattice are left out. Neutrons are strongly absorbed by natural Gd, and that absorption is left out.

## Optical properties of GdTc4Pt12 in polymorph F3

Values are weighted means over 2 orderings of this polymorph, ordering F3-1 (Pm) (61%) and ordering F3-8 (Pm) (38%), which together stand for 100% of its weight at 300 K. Each one's share includes the orderings that it stands for, which have no DFT of their own.

### Ordering F3-1 (Pm)

#### Set-up

The cell has 34 atoms, and these vectors in Å, which fix the axes x, y and z and all fractional coordinates: a₁ = (0.0000, -3.8994, 0.0000); a₂ = (-10.1362, 0.0000, 0.0122); a₃ = (4.7818, 0.0000, -13.2333). The ground state is that of r²SCAN+rVV10 in VASP, at 600 eV on a 9×4×3 mesh, with 588 valence electrons. A Hubbard U − J of 2.6 eV on the f shell of Gd is added, as calculated in VASP for this composition, chosen within the range tried to match HSE06's moment, and the structure is kept as it was relaxed, without a U and with the relaxation's own spins. That relaxation ended with no gap. The spins are parallel, as in the relaxation, which need not be the lowest order.

```
       N       E                     dE             d eps       ncg     rms          rms(c)
DAV:   1     0.153805107813E+05    0.15381E+05   -0.35387E+05 49848   0.260E+03
DAV:   2     0.844920958815E+03   -0.14536E+05   -0.14140E+05 50896   0.106E+03
DAV:   3    -0.160803902574E+04   -0.24530E+04   -0.23129E+04 62852   0.432E+02
DAV:   4    -0.189335561959E+04   -0.28532E+03   -0.25345E+03 71092   0.158E+02
DAV:   5    -0.192923693300E+04   -0.35881E+02   -0.32645E+02 81376   0.487E+01
DAV:   6    -0.193285202804E+04   -0.36151E+01   -0.34171E+01 89792   0.141E+01    0.434E+02
DAV:   7    -0.152123227178E+04    0.41162E+03   -0.14456E+02 69400   0.417E+01    0.293E+02
DAV:   8    -0.152820294862E+04   -0.69707E+01   -0.76844E+01 69720   0.538E+01    0.126E+02
DAV:   9    -0.153382246195E+04   -0.56195E+01   -0.48280E+01 75384   0.306E+01    0.660E+01
DAV:  10    -0.152485496338E+04    0.89675E+01   -0.17350E+01 67928   0.157E+01    0.369E+01
DAV:  11    -0.152505667224E+04   -0.20171E+00   -0.53069E+00 73728   0.882E+00    0.273E+01
DAV:  12    -0.152456878840E+04    0.48788E+00   -0.32492E+00 71712   0.715E+00    0.177E+01
DAV:  13    -0.152441687840E+04    0.15191E+00   -0.90393E-01 71344   0.433E+00    0.135E+01
DAV:  14    -0.152438618529E+04    0.30693E-01   -0.23895E-01 74552   0.250E+00    0.112E+01
DAV:  15    -0.152439044159E+04   -0.42563E-02   -0.25467E-01 71664   0.284E+00    0.624E+00
DAV:  16    -0.152434893124E+04    0.41510E-01   -0.17828E-01 71488   0.245E+00    0.479E+00
DAV:  17    -0.152434593734E+04    0.29939E-02   -0.62049E-02 77656   0.113E+00    0.311E+00
DAV:  18    -0.152434563326E+04    0.30407E-03   -0.15675E-02 79840   0.488E-01    0.154E+00
DAV:  19    -0.152434558505E+04    0.48217E-04   -0.40430E-03 79160   0.230E-01    0.925E-01
DAV:  20    -0.152434513776E+04    0.44729E-03   -0.38638E-03 72480   0.224E-01    0.589E-01
DAV:  21    -0.152434503188E+04    0.10588E-03   -0.13457E-03 69904   0.161E-01    0.452E-01
DAV:  22    -0.152434513931E+04   -0.10743E-03   -0.62468E-04 71104   0.103E-01    0.318E-01
DAV:  23    -0.152434508588E+04    0.53433E-04   -0.31348E-04 73936   0.100E-01    0.897E-02
DAV:  24    -0.152434508775E+04   -0.18678E-05   -0.12376E-04 62088   0.410E-02    0.671E-02
DAV:  25    -0.152434510455E+04   -0.16799E-04   -0.29019E-05 34544   0.227E-02    0.539E-02
DAV:  26    -0.152434512696E+04   -0.22416E-04   -0.44419E-05 40344   0.209E-02    0.510E-02
DAV:  27    -0.152434514263E+04   -0.15667E-04   -0.31680E-05 36000   0.183E-02    0.423E-02
DAV:  28    -0.152434515805E+04   -0.15417E-04   -0.18923E-05 33040   0.139E-02    0.370E-02
DAV:  29    -0.152434519435E+04   -0.36304E-04   -0.89747E-05 52008   0.185E-02    0.317E-02
DAV:  30    -0.152434518880E+04    0.55449E-05   -0.11349E-05 29344   0.138E-02
   1 F= -.15243452E+04 E0= -.15242865E+04  d E =-.117404E+00  mag=   -14.1248
```

Its density was then held while many empty bands were found on other meshes. ε₂ is the sum of the squared dipoles of all the vertical transitions at each energy, broadened by Gaussians of 0.2 eV, and ε₁ follows from it by the Kramers–Kronig relation. This treats electrons and holes as independent, so it has no excitons, no local fields and no transitions that need a phonon. These are the optical run's main settings.

```
ENCUT = 600
NBANDS = 457
ISMEAR = 0
SIGMA = 0.2
ISPIN = 2
LDAU = True
LDAUL = -1 3 -1
LDAUU = 0.0 2.6 0.0
METAGGA = R2SCAN
LUSE_VDW = True
BPARAM = 11.95
CPARAM = 0.0093
ICHARG = 11
LOPTICS = True
OMEGAMAX = 120
NEDOS = 12001
CSHIFT = 0.01
```

#### Convergence

Bands cross the Fermi level, so there is no gap, and the free electrons screen light with a plasma energy ωp, which their velocities at the Fermi level set. A run is complete up to its top band's lowest level, measured from the Fermi level, and VASP rounds the number of bands up to suit its processors.

On the 2×2×2 mesh VASP gives this tensor of ωp², in eV²:

```
 plasma frequency squared (from intraband transitions)
       0.000       0.000      -0.000
       0.000       0.000       0.000
      -0.000       0.000       0.000
```

On the 3×2×2 mesh VASP gives this tensor of ωp², in eV²:

```
 plasma frequency squared (from intraband transitions)
       0.000       0.000       0.000
       0.000       6.245       0.000
       0.000       0.000       0.000
```

On the 4×2×2 mesh VASP gives this tensor of ωp², in eV²:

```
 plasma frequency squared (from intraband transitions)
       0.000       0.000      -0.000
       0.000       3.334       0.000
      -0.000       0.000       0.000
```

| Mesh | Distinct points | Bands | Complete to (eV) | ωp² along x (eV²) | Along y | Along z |
| --- | --- | --- | --- | --- | --- | --- |
| 2×2×2 | 8 | 464 | 20.72 | 0.00 | 0.00 | 0.00 |
| 3×2×2 | 8 | 464 | 20.56 | 0.00 | 6.25 | 0.00 |
| 4×2×2 | 12 | 464 | 20.62 | 0.00 | 3.33 | 0.00 |

A metal's sums are rough, so the meshes are averaged. Symmetry cancels the velocity at every point of the 2×2×2 mesh, so its ωp² is left out of the mean, and it takes the others'. The free electrons add −ωp² / (ω (ω + iγ)) to the tensor, with an assumed damping γ of 0.1 eV. VASP's mean ωp² is 1.597 eV², whose root is 1.26 eV. That is rough, and its filling is smeared by 0.2 eV. The calculation of the carriers, which interpolates the bands to a far denser mesh, gave principal plasma energies of 1.292, 1.355 and 2.018 eV. Those are used from here on, along their own axes: 1.292 eV along (-0.40, 0.00, 0.92), 1.355 eV along (0.92, 0.00, 0.40) and 2.018 eV along (0.00, 1.00, 0.00).

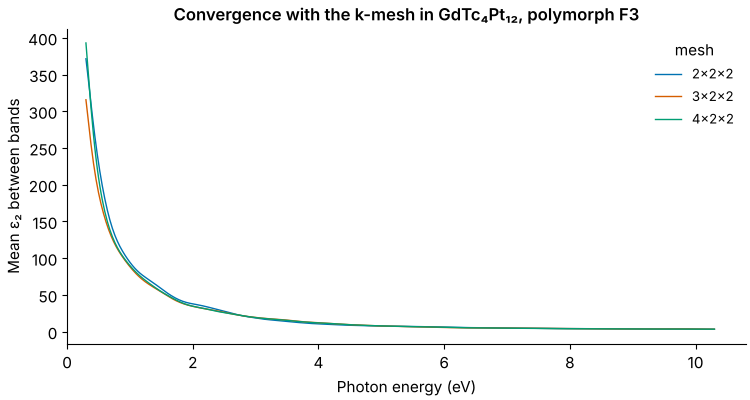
Ordering F3-1 (Pm). The mean ε₂ of transitions between bands on each k-mesh, as calculated, with no shift and no further smoothing.

#### The spectrum

 These are rows of VASP's imaginary part, every 0.1 eV and then every 0.5, on the 4×2×2 mesh, which has only the transitions between bands.

```
  frequency dependent IMAGINARY DIELECTRIC FUNCTION (independent particle, no local field effects) density-density
     E(ev)      X         Y         Z
    0.100000  352.751258  360.595002  331.327142
    0.200000  467.876540  469.264272  456.502763
    0.300000  395.670030  381.487093  401.887238
    0.400000  292.204787  265.017298  300.484599
    0.500000  218.875792  189.228446  221.668734
    0.600000  171.653898  148.168582  170.239614
    0.700000  140.876929  124.668126  136.015436
    0.800000  120.185210  109.988371  113.034597
    0.900000  104.063464  100.617557   97.505052
    1.000000   90.220076   93.964558   85.319517
    1.100000   79.197977   88.048576   74.515170
    1.200000   70.953227   82.016139   65.605187
    1.300000   64.475099   75.319459   58.881324
    1.400000   59.046497   67.562585   53.744221
    1.500000   54.227969   59.606551   49.522645
    1.600000   49.514586   52.917545   45.523611
    1.700000   44.736855   47.591409   41.501169
    1.800000   40.139671   42.902113   38.067351
    1.900000   36.152096   38.987537   35.736951
    2.000000   33.203019   36.395267   34.186265
    2.100000   31.156655   34.907483   32.580404
    2.200000   29.283776   33.668359   30.428194
    2.300000   27.252319   32.037598   28.192823
    2.400000   25.457782   29.930540   26.670212
    2.500000   24.177379   27.575831   25.821386
    2.600000   23.257650   25.221486   24.829480
    2.700000   22.456377   23.079742   23.316632
    2.800000   21.508645   21.336691   21.730072
    2.900000   20.303040   20.011761   20.421722
    3.000000   19.098533   18.973669   19.284584
    3.100000   18.223291   18.138204   18.244496
    3.200000   17.740612   17.415337   17.394125
    3.300000   17.412434   16.580772   16.756741
    3.400000   16.868454   15.509208   16.225915
    3.500000   15.962333   14.386353   15.671562
    3.600000   14.901501   13.477348   15.020536
    3.700000   13.892927   12.818122   14.330218
    3.800000   12.929675   12.273954   13.738724
    3.900000   12.092602   11.737431   13.260487
    4.000000   11.578259   11.192849   12.840981
    4.100000   11.293010   10.651725   12.465377
    4.200000   10.949251   10.083612   12.010829
    4.300000   10.481699    9.504462   11.355166
    4.400000    9.999901    9.005736   10.633314
    4.500000    9.546693    8.632013   10.044371
    4.600000    9.135344    8.339764    9.574480
    4.700000    8.825173    8.067225    9.096304
    4.800000    8.618509    7.804384    8.596547
    4.900000    8.417271    7.564473    8.198482
    5.000000    8.133727    7.331491    7.990085
    5.100000    7.786285    7.093019    7.891285
    5.200000    7.466126    6.872538    7.732857
    5.300000    7.242588    6.692028    7.480754
    5.400000    7.095373    6.554275    7.244620
    5.500000    6.969077    6.463352    7.058683
    5.600000    6.850805    6.406037    6.854666
    5.700000    6.703287    6.345141    6.609929
    5.800000    6.482231    6.238118    6.375920
    5.900000    6.234321    6.051376    6.170620
    6.000000    6.009963    5.805746    5.955848
    6.100000    5.776643    5.569824    5.729594
    6.200000    5.539985    5.373954    5.531931
    6.300000    5.386126    5.211132    5.389078
    6.400000    5.337196    5.105363    5.307033
    6.500000    5.312374    5.069201    5.259609
    6.600000    5.244502    5.034198    5.197117
    6.700000    5.133111    4.936500    5.094907
    6.800000    5.004349    4.807774    4.962258
    6.900000    4.878748    4.721011    4.817769
    7.000000    4.759587    4.700501    4.674209
    7.100000    4.644119    4.708668    4.547876
    7.200000    4.558307    4.707229    4.461822
    7.300000    4.536798    4.679270    4.418287
    7.400000    4.542819    4.619802    4.381689
    7.500000    4.492456    4.539763    4.303931
    7.600000    4.369656    4.436963    4.187150
    7.700000    4.236619    4.301065    4.083908
    7.800000    4.151640    4.162609    4.014353
    7.900000    4.115907    4.061246    3.957735
    8.000000    4.095614    3.986841    3.914964
    8.100000    4.054436    3.923808    3.900305
    8.200000    3.962595    3.898982    3.895663
    8.300000    3.838136    3.938458    3.868670
    8.400000    3.738790    4.021803    3.818211
    8.500000    3.685715    4.089650    3.767076
    8.600000    3.654430    4.077292    3.717460
    8.700000    3.625790    3.969125    3.656336
    8.800000    3.606319    3.814435    3.591109
    8.900000    3.606751    3.665198    3.533373
    9.000000    3.614155    3.540099    3.483173
    9.100000    3.592933    3.451845    3.449237
    9.200000    3.533166    3.420480    3.447316
    9.300000    3.475000    3.452566    3.468305
    9.400000    3.456270    3.542121    3.473870
    9.500000    3.467271    3.669654    3.448555
    9.600000    3.473596    3.765117    3.420450
    9.700000    3.448827    3.756162    3.404518
    9.800000    3.385794    3.662132    3.390936
    9.900000    3.299587    3.555949    3.390313
   10.000000    3.215552    3.489282    3.422713
   10.100000    3.161428    3.465935    3.467565
   10.200000    3.152177    3.440942    3.477113
   10.300000    3.181367    3.382038    3.440356
   10.500000    3.261402    3.218907    3.348725
   11.000000    2.980395    2.806599    3.074391
   11.500000    2.714599    2.623027    2.808564
   12.000000    2.456109    2.359432    2.425794
   12.500000    2.408241    2.294182    2.340473
   13.000000    2.275264    2.083303    2.175527
   13.500000    2.115227    2.101694    2.097702
   14.000000    1.933815    2.081328    1.938248
   14.500000    1.890950    2.200814    1.867588
   15.000000    1.838241    2.001498    1.958030
   15.500000    1.944871    1.945915    1.957848
   16.000000    1.855803    1.893193    1.943675
   16.500000    1.980249    2.017018    1.975783
   17.000000    2.207379    2.085629    2.057032
   17.500000    2.302429    2.304638    2.266811
   18.000000    2.579835    2.680004    2.550791
   18.500000    2.873680    3.039282    3.069733
   19.000000    3.337310    3.293866    3.514783
   19.500000    3.521400    3.179580    3.478547
   20.000000    3.513269    3.266708    3.429455
   20.500000    3.144523    3.041913    3.146527
```

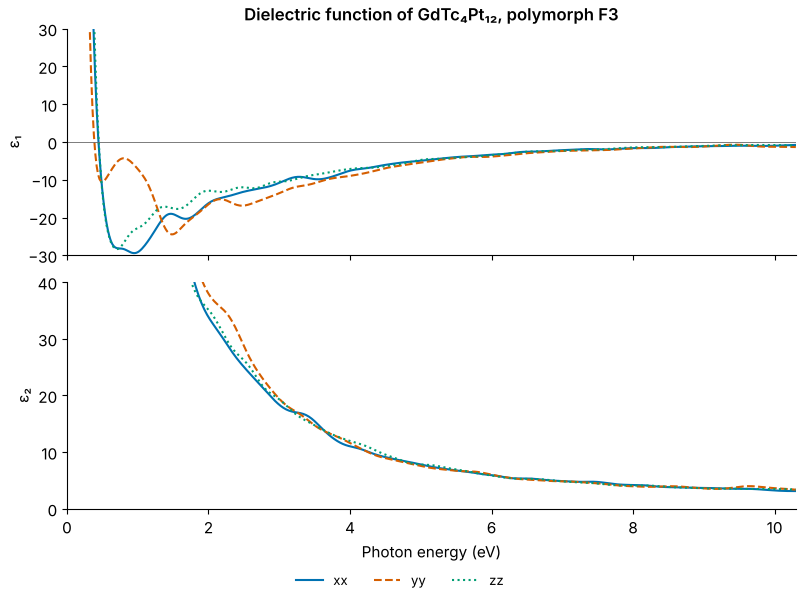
Ordering F3-1 (Pm). The real (top) and imaginary (bottom) diagonal parts of the dielectric tensor from independent transitions in r²SCAN+rVV10+U, with the free electrons' term. It is drawn from 0.1 eV, with the scales cut.

The table gives the tensor that results, in the axes above, each value as a mean over 0.02 eV. The complex index is n + ik = √ε, the absorption coefficient is α = 4πk/λ, and the reflectance face on is |(√ε − 1)/(√ε + 1)|². In the table n, k and α are those of the mean of the tensor's diagonal, and R is the mean over its three principal polarisations.

| Energy (eV) | ε₁ xx | ε₁ yy | ε₁ zz | ε₂ xx | ε₂ yy | ε₂ zz | n | k | α (1/µm) | R (%) |
| --- | --- | --- | --- | --- | --- | --- | --- | --- | --- | --- |
| 0.2 | 271.49 | 188.73 | 275.67 | 449.19 | 454.15 | 400.39 | 19.291 | 11.263 | 22.83 | 85.7 |
| 0.3 | 96.23 | 48.01 | 112.18 | 384.15 | 355.47 | 365.66 | 15.226 | 12.098 | 36.79 | 85.2 |
| 0.4 | 16.98 | -3.00 | 22.09 | 293.20 | 253.75 | 287.55 | 12.051 | 11.541 | 46.79 | 84.1 |
| 0.5 | -12.84 | -10.54 | -13.39 | 226.50 | 189.00 | 219.21 | 9.992 | 10.587 | 53.65 | 82.8 |
| 0.6 | -25.01 | -8.26 | -25.35 | 179.51 | 151.87 | 171.11 | 8.634 | 9.700 | 58.99 | 81.5 |
| 0.7 | -28.08 | -5.47 | -28.37 | 145.97 | 129.65 | 137.03 | 7.696 | 8.937 | 63.41 | 80.2 |
| 0.8 | -28.34 | -4.32 | -26.78 | 123.22 | 115.70 | 112.83 | 7.039 | 8.328 | 67.53 | 79.0 |
| 0.9 | -29.21 | -5.18 | -24.14 | 105.85 | 105.90 | 96.59 | 6.523 | 7.878 | 71.86 | 78.1 |
| 1.0 | -29.18 | -7.14 | -22.78 | 90.64 | 98.01 | 84.68 | 6.063 | 7.514 | 76.16 | 77.3 |
| 1.1 | -27.39 | -9.67 | -21.60 | 78.10 | 91.67 | 74.38 | 5.663 | 7.185 | 80.11 | 76.6 |
| 1.2 | -24.73 | -13.55 | -19.47 | 68.43 | 86.30 | 66.14 | 5.331 | 6.905 | 83.98 | 75.8 |
| 1.3 | -21.76 | -18.83 | -17.59 | 61.38 | 79.85 | 60.58 | 5.031 | 6.686 | 88.09 | 75.2 |
| 1.4 | -19.48 | -23.22 | -17.15 | 56.93 | 71.01 | 56.33 | 4.724 | 6.501 | 92.25 | 74.7 |
| 1.5 | -19.11 | -24.44 | -17.59 | 53.69 | 61.42 | 51.82 | 4.409 | 6.310 | 95.94 | 74.4 |
| 1.6 | -19.98 | -23.04 | -17.64 | 49.70 | 53.71 | 46.84 | 4.110 | 6.092 | 98.80 | 73.9 |
| 1.7 | -20.32 | -21.18 | -16.65 | 44.76 | 48.34 | 42.15 | 3.853 | 5.850 | 100.80 | 73.3 |
| 1.8 | -19.43 | -19.67 | -14.92 | 40.02 | 44.12 | 38.64 | 3.654 | 5.600 | 102.16 | 72.4 |
| 1.9 | -17.79 | -18.13 | -13.42 | 36.33 | 40.56 | 36.54 | 3.520 | 5.370 | 103.41 | 71.4 |
| 2.0 | -16.22 | -16.51 | -12.90 | 33.82 | 37.97 | 35.12 | 3.431 | 5.194 | 105.29 | 70.6 |
| 2.1 | -15.24 | -15.38 | -13.12 | 31.97 | 36.38 | 33.38 | 3.342 | 5.074 | 108.00 | 70.0 |
| 2.2 | -14.73 | -15.20 | -13.22 | 30.16 | 35.25 | 31.12 | 3.230 | 4.981 | 111.08 | 69.7 |
| 2.3 | -14.26 | -15.87 | -12.76 | 28.28 | 33.77 | 28.95 | 3.101 | 4.890 | 114.00 | 69.5 |
| 2.4 | -13.69 | -16.66 | -12.16 | 26.54 | 31.48 | 27.41 | 2.970 | 4.795 | 116.63 | 69.3 |
| 2.5 | -13.17 | -16.84 | -12.02 | 25.03 | 28.74 | 26.22 | 2.838 | 4.697 | 119.02 | 69.1 |
| 2.6 | -12.75 | -16.38 | -12.23 | 23.63 | 26.22 | 24.71 | 2.705 | 4.594 | 121.06 | 68.9 |
| 2.7 | -12.39 | -15.69 | -12.11 | 22.27 | 24.15 | 22.81 | 2.578 | 4.477 | 122.50 | 68.5 |
| 2.8 | -12.03 | -14.99 | -11.42 | 20.91 | 22.40 | 21.19 | 2.471 | 4.349 | 123.44 | 68.0 |
| 2.9 | -11.53 | -14.31 | -10.76 | 19.55 | 20.83 | 20.18 | 2.386 | 4.230 | 124.32 | 67.4 |
| 3.0 | -10.83 | -13.57 | -10.52 | 18.35 | 19.41 | 19.32 | 2.309 | 4.119 | 125.26 | 66.9 |
| 3.1 | -10.02 | -12.76 | -10.38 | 17.51 | 18.24 | 18.20 | 2.243 | 4.010 | 126.01 | 66.2 |
| 3.2 | -9.40 | -12.08 | -10.00 | 17.10 | 17.40 | 17.04 | 2.195 | 3.913 | 126.90 | 65.6 |
| 3.3 | -9.24 | -11.68 | -9.47 | 16.87 | 16.62 | 16.11 | 2.152 | 3.841 | 128.48 | 65.1 |
| 3.4 | -9.51 | -11.37 | -9.01 | 16.40 | 15.69 | 15.39 | 2.090 | 3.786 | 130.47 | 65.0 |
| 3.5 | -9.84 | -10.91 | -8.69 | 15.45 | 14.72 | 14.74 | 2.011 | 3.722 | 132.03 | 64.9 |
| 3.6 | -9.82 | -10.32 | -8.40 | 14.22 | 13.93 | 14.06 | 1.932 | 3.640 | 132.81 | 64.6 |
| 3.7 | -9.44 | -9.82 | -8.06 | 13.05 | 13.34 | 13.40 | 1.869 | 3.550 | 133.12 | 64.1 |
| 3.8 | -8.86 | -9.48 | -7.70 | 12.11 | 12.82 | 12.84 | 1.819 | 3.462 | 133.36 | 63.5 |
| 3.9 | -8.19 | -9.24 | -7.40 | 11.42 | 12.24 | 12.38 | 1.777 | 3.381 | 133.66 | 62.9 |
| 4.0 | -7.60 | -8.98 | -7.14 | 11.01 | 11.59 | 11.96 | 1.742 | 3.308 | 134.11 | 62.3 |
| 4.1 | -7.24 | -8.66 | -6.97 | 10.72 | 10.94 | 11.59 | 1.707 | 3.246 | 134.90 | 61.8 |
| 4.2 | -7.02 | -8.30 | -6.90 | 10.32 | 10.32 | 11.18 | 1.663 | 3.190 | 135.78 | 61.5 |
| 4.3 | -6.75 | -7.87 | -6.84 | 9.84 | 9.73 | 10.65 | 1.613 | 3.123 | 136.12 | 61.1 |
| 4.4 | -6.39 | -7.39 | -6.67 | 9.43 | 9.26 | 10.06 | 1.572 | 3.048 | 135.91 | 60.5 |
| 4.5 | -6.06 | -6.94 | -6.40 | 9.11 | 8.93 | 9.55 | 1.545 | 2.976 | 135.72 | 59.7 |
| 4.6 | -5.78 | -6.58 | -6.14 | 8.83 | 8.65 | 9.10 | 1.521 | 2.912 | 135.79 | 59.0 |
| 4.7 | -5.53 | -6.29 | -5.87 | 8.57 | 8.37 | 8.65 | 1.495 | 2.852 | 135.85 | 58.3 |
| 4.8 | -5.32 | -6.01 | -5.52 | 8.33 | 8.08 | 8.23 | 1.472 | 2.790 | 135.74 | 57.6 |
| 4.9 | -5.15 | -5.73 | -5.12 | 8.08 | 7.81 | 7.94 | 1.455 | 2.729 | 135.55 | 56.8 |
| 5.0 | -4.97 | -5.47 | -4.76 | 7.80 | 7.55 | 7.80 | 1.443 | 2.674 | 135.50 | 56.0 |
| 5.1 | -4.77 | -5.19 | -4.55 | 7.53 | 7.30 | 7.75 | 1.433 | 2.625 | 135.70 | 55.3 |
| 5.2 | -4.55 | -4.90 | -4.49 | 7.30 | 7.10 | 7.62 | 1.421 | 2.582 | 136.08 | 54.6 |
| 5.3 | -4.35 | -4.65 | -4.42 | 7.10 | 6.96 | 7.39 | 1.407 | 2.540 | 136.45 | 54.0 |
| 5.4 | -4.17 | -4.44 | -4.29 | 6.93 | 6.82 | 7.14 | 1.394 | 2.498 | 136.72 | 53.4 |
| 5.5 | -4.01 | -4.23 | -4.15 | 6.76 | 6.69 | 6.95 | 1.384 | 2.458 | 137.03 | 52.8 |
| 5.6 | -3.87 | -4.04 | -4.06 | 6.62 | 6.63 | 6.74 | 1.374 | 2.424 | 137.60 | 52.3 |
| 5.7 | -3.77 | -3.94 | -3.96 | 6.45 | 6.59 | 6.50 | 1.360 | 2.396 | 138.40 | 51.9 |
| 5.8 | -3.66 | -3.95 | -3.81 | 6.25 | 6.50 | 6.26 | 1.339 | 2.366 | 139.09 | 51.6 |
| 5.9 | -3.50 | -3.96 | -3.65 | 6.06 | 6.28 | 6.05 | 1.315 | 2.331 | 139.39 | 51.3 |
| 6.0 | -3.37 | -3.88 | -3.50 | 5.92 | 6.00 | 5.86 | 1.293 | 2.292 | 139.38 | 50.8 |
| 6.1 | -3.27 | -3.72 | -3.34 | 5.75 | 5.76 | 5.66 | 1.272 | 2.250 | 139.10 | 50.2 |
| 6.2 | -3.13 | -3.55 | -3.15 | 5.53 | 5.56 | 5.48 | 1.254 | 2.202 | 138.38 | 49.5 |
| 6.3 | -2.89 | -3.38 | -2.93 | 5.38 | 5.38 | 5.34 | 1.248 | 2.150 | 137.28 | 48.4 |
| 6.4 | -2.68 | -3.17 | -2.72 | 5.34 | 5.23 | 5.28 | 1.255 | 2.105 | 136.55 | 47.3 |
| 6.5 | -2.58 | -2.98 | -2.57 | 5.35 | 5.15 | 5.27 | 1.266 | 2.077 | 136.81 | 46.4 |
| 6.6 | -2.55 | -2.84 | -2.50 | 5.28 | 5.10 | 5.26 | 1.266 | 2.058 | 137.67 | 46.0 |
| 6.7 | -2.49 | -2.74 | -2.48 | 5.15 | 5.02 | 5.20 | 1.257 | 2.037 | 138.34 | 45.6 |
| 6.8 | -2.39 | -2.62 | -2.45 | 5.03 | 4.93 | 5.09 | 1.247 | 2.010 | 138.52 | 45.1 |
| 6.9 | -2.27 | -2.49 | -2.38 | 4.94 | 4.87 | 4.95 | 1.242 | 1.980 | 138.50 | 44.5 |
| 7.0 | -2.17 | -2.39 | -2.28 | 4.87 | 4.84 | 4.84 | 1.241 | 1.955 | 138.68 | 43.9 |
| 7.1 | -2.08 | -2.33 | -2.19 | 4.81 | 4.81 | 4.75 | 1.239 | 1.933 | 139.07 | 43.4 |
| 7.2 | -1.98 | -2.30 | -2.10 | 4.76 | 4.75 | 4.67 | 1.236 | 1.911 | 139.49 | 42.9 |
| 7.3 | -1.89 | -2.27 | -2.03 | 4.75 | 4.66 | 4.62 | 1.235 | 1.893 | 140.10 | 42.4 |
| 7.4 | -1.88 | -2.22 | -1.99 | 4.77 | 4.57 | 4.55 | 1.230 | 1.882 | 141.15 | 42.2 |
| 7.5 | -1.94 | -2.17 | -1.96 | 4.73 | 4.48 | 4.45 | 1.216 | 1.872 | 142.28 | 42.2 |
| 7.6 | -1.98 | -2.14 | -1.90 | 4.58 | 4.37 | 4.31 | 1.193 | 1.852 | 142.65 | 42.1 |
| 7.7 | -1.93 | -2.07 | -1.78 | 4.41 | 4.23 | 4.19 | 1.175 | 1.819 | 141.96 | 41.5 |
| 7.8 | -1.82 | -1.96 | -1.65 | 4.28 | 4.10 | 4.12 | 1.169 | 1.782 | 140.91 | 40.7 |
| 7.9 | -1.71 | -1.83 | -1.54 | 4.22 | 4.01 | 4.10 | 1.173 | 1.752 | 140.28 | 39.8 |
| 8.0 | -1.63 | -1.72 | -1.45 | 4.19 | 3.96 | 4.09 | 1.179 | 1.729 | 140.23 | 39.1 |
| 8.1 | -1.60 | -1.61 | -1.40 | 4.16 | 3.90 | 4.10 | 1.183 | 1.714 | 140.71 | 38.6 |
| 8.2 | -1.61 | -1.49 | -1.40 | 4.09 | 3.87 | 4.10 | 1.181 | 1.701 | 141.41 | 38.3 |
| 8.3 | -1.58 | -1.37 | -1.42 | 3.97 | 3.88 | 4.04 | 1.175 | 1.685 | 141.78 | 37.9 |
| 8.4 | -1.49 | -1.30 | -1.41 | 3.86 | 3.92 | 3.94 | 1.173 | 1.666 | 141.83 | 37.4 |
| 8.5 | -1.39 | -1.29 | -1.35 | 3.81 | 3.96 | 3.84 | 1.174 | 1.650 | 142.12 | 37.0 |
| 8.6 | -1.32 | -1.33 | -1.28 | 3.79 | 3.96 | 3.78 | 1.172 | 1.639 | 142.85 | 36.7 |
| 8.7 | -1.28 | -1.37 | -1.22 | 3.75 | 3.88 | 3.74 | 1.165 | 1.627 | 143.43 | 36.4 |
| 8.8 | -1.22 | -1.36 | -1.17 | 3.71 | 3.77 | 3.69 | 1.157 | 1.609 | 143.47 | 36.1 |
| 8.9 | -1.16 | -1.30 | -1.12 | 3.69 | 3.67 | 3.64 | 1.154 | 1.588 | 143.27 | 35.6 |
| 9.0 | -1.13 | -1.21 | -1.06 | 3.68 | 3.59 | 3.59 | 1.153 | 1.569 | 143.13 | 35.0 |
| 9.1 | -1.12 | -1.10 | -0.99 | 3.65 | 3.52 | 3.56 | 1.154 | 1.549 | 142.87 | 34.4 |
| 9.2 | -1.10 | -0.95 | -0.92 | 3.60 | 3.51 | 3.55 | 1.161 | 1.529 | 142.61 | 33.7 |
| 9.3 | -1.06 | -0.82 | -0.89 | 3.55 | 3.57 | 3.57 | 1.174 | 1.516 | 142.91 | 33.2 |
| 9.4 | -1.01 | -0.74 | -0.88 | 3.53 | 3.69 | 3.56 | 1.188 | 1.512 | 144.07 | 32.9 |
| 9.5 | -0.99 | -0.75 | -0.87 | 3.53 | 3.85 | 3.52 | 1.198 | 1.517 | 146.10 | 32.9 |
| 9.6 | -1.00 | -0.89 | -0.83 | 3.52 | 3.97 | 3.50 | 1.198 | 1.529 | 148.80 | 33.2 |
| 9.7 | -1.02 | -1.08 | -0.80 | 3.48 | 3.96 | 3.50 | 1.185 | 1.540 | 151.39 | 33.7 |
| 9.8 | -1.04 | -1.21 | -0.80 | 3.41 | 3.85 | 3.50 | 1.164 | 1.541 | 153.02 | 34.0 |
| 9.9 | -1.04 | -1.26 | -0.81 | 3.31 | 3.72 | 3.50 | 1.146 | 1.532 | 153.68 | 34.0 |
| 10.0 | -0.99 | -1.26 | -0.82 | 3.22 | 3.63 | 3.49 | 1.133 | 1.520 | 154.04 | 33.9 |
| 10.1 | -0.93 | -1.29 | -0.84 | 3.16 | 3.56 | 3.47 | 1.124 | 1.511 | 154.63 | 33.8 |
| 10.2 | -0.85 | -1.33 | -0.88 | 3.12 | 3.47 | 3.43 | 1.112 | 1.502 | 155.31 | 33.8 |
| 10.5 | -0.75 | -1.32 | -0.93 | 3.17 | 3.14 | 3.25 | 1.082 | 1.473 | 156.75 | 33.5 |
| 11.0 | -0.85 | -1.09 | -0.87 | 2.90 | 2.70 | 2.92 | 1.014 | 1.401 | 156.22 | 32.7 |
| 11.5 | -0.72 | -0.96 | -0.69 | 2.71 | 2.54 | 2.70 | 0.994 | 1.332 | 155.27 | 30.9 |
| 12.0 | -0.48 | -0.68 | -0.54 | 2.44 | 2.18 | 2.44 | 0.963 | 1.221 | 148.56 | 28.0 |
| 12.5 | -0.40 | -0.46 | -0.38 | 2.39 | 2.20 | 2.36 | 0.984 | 1.176 | 149.01 | 26.0 |
| 13.0 | -0.25 | -0.19 | -0.37 | 2.30 | 1.99 | 2.27 | 0.984 | 1.112 | 146.51 | 23.9 |
| 13.5 | -0.26 | 0.00 | -0.33 | 2.17 | 2.02 | 2.13 | 0.980 | 1.075 | 147.05 | 22.8 |
| 14.0 | -0.10 | 0.05 | -0.08 | 1.92 | 1.98 | 1.88 | 0.971 | 0.993 | 140.85 | 20.3 |
| 14.5 | 0.08 | 0.24 | 0.19 | 1.91 | 2.09 | 1.83 | 1.030 | 0.943 | 138.57 | 17.8 |
| 15.0 | 0.21 | 0.15 | 0.31 | 1.87 | 1.98 | 1.96 | 1.042 | 0.930 | 141.36 | 17.2 |
| 15.5 | 0.34 | 0.35 | 0.34 | 1.92 | 1.92 | 1.92 | 1.071 | 0.896 | 140.75 | 15.9 |
| 16.0 | 0.48 | 0.47 | 0.54 | 1.81 | 1.90 | 1.91 | 1.103 | 0.849 | 137.75 | 14.2 |
| 16.5 | 0.66 | 0.63 | 0.58 | 1.92 | 2.02 | 1.95 | 1.158 | 0.847 | 141.66 | 13.8 |
| 17.0 | 0.84 | 0.74 | 0.79 | 2.08 | 2.03 | 1.98 | 1.217 | 0.834 | 143.73 | 13.2 |
| 17.5 | 0.90 | 0.97 | 0.95 | 2.25 | 2.24 | 2.20 | 1.297 | 0.861 | 152.75 | 13.8 |
| 18.0 | 0.99 | 1.07 | 1.12 | 2.59 | 2.74 | 2.55 | 1.395 | 0.942 | 171.84 | 15.8 |
| 18.5 | 0.78 | 0.71 | 0.91 | 2.95 | 3.16 | 3.15 | 1.413 | 1.092 | 204.85 | 19.4 |
| 19.0 | 0.55 | 0.23 | 0.36 | 3.38 | 3.44 | 3.51 | 1.387 | 1.242 | 239.25 | 23.4 |
| 19.5 | -0.10 | -0.35 | -0.22 | 3.48 | 3.24 | 3.43 | 1.258 | 1.344 | 265.66 | 27.2 |
| 20.0 | -0.71 | -0.55 | -0.61 | 3.45 | 3.19 | 3.35 | 1.176 | 1.416 | 287.08 | 30.2 |
| 20.5 | -1.16 | -0.90 | -1.08 | 3.05 | 2.86 | 3.08 | 1.031 | 1.452 | 301.79 | 33.8 |

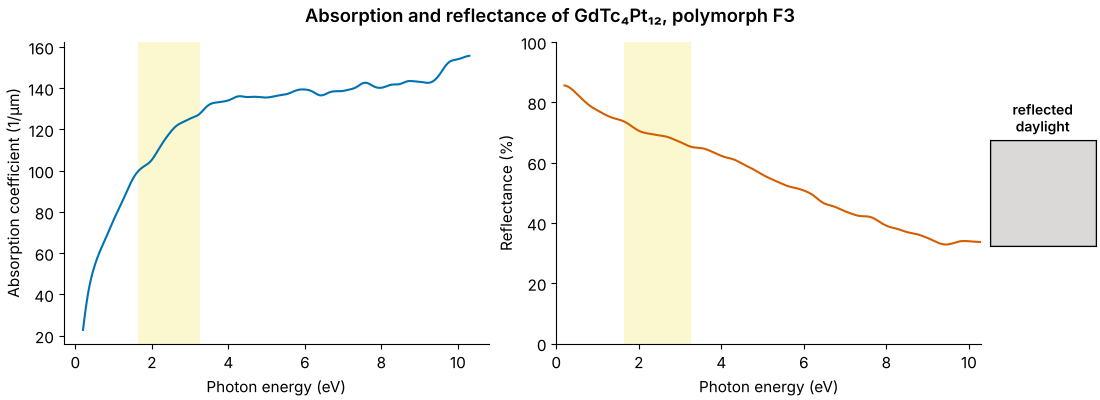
Ordering F3-1 (Pm). The absorption coefficient of the mean permittivity (left), and the reflectance face on as a mean over polarisations, smoothed by 0.05 eV (middle). Yellow marks the visible range. The square is the colour of reflected daylight.

Reflected daylight has the CIELAB coordinates L* 87, a* 0, b* 1, which is light grey.

#### Energy loss and films

A fast electron loses energy in proportion to −Im(1/ε), which peaks at a plasmon, where ε₁ passes through zero. A peak at which ε₁ stays far from zero comes from transitions between bands, and the main plasmon can lie above the range shown. Local fields, which are left out, move such peaks.

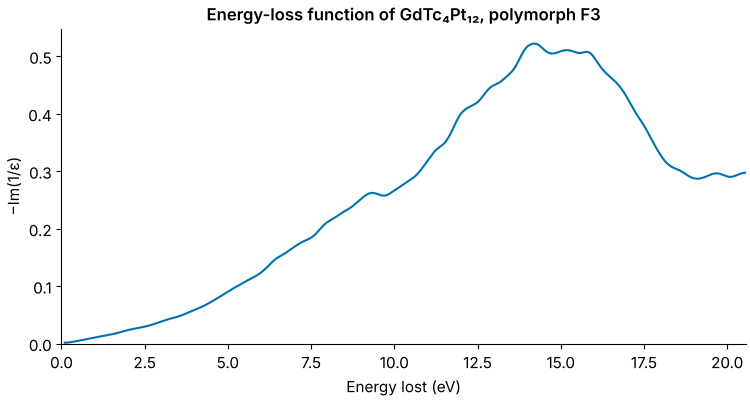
Ordering F3-1 (Pm). The loss function of the mean permittivity, as fast electrons would see it at small angles, smoothed by 0.1 eV.

| Peak (eV) | −Im(1/ε) | ε₁ there | ε₂ there |
| --- | --- | --- | --- |
| 14.20 | 0.52 | 0.05 | 1.91 |

A free-standing film of thickness d passes the share |(1 − r²) e^(iδ) / (1 − r² e^(2iδ))|² of the light, with r = (√ε − 1)/(√ε + 1) and δ = 2π √ε d/λ. The table gives it in %, for the mean permittivity.

| Wavelength (nm) | 5 nm | 20 nm | 50 nm |
| --- | --- | --- | --- |
| 193 | 45.9 | 6.5 | 0.1 |
| 248 | 41.5 | 5.4 | 0.1 |
| 355 | 32.7 | 3.7 | 0.1 |
| 405 | 31.1 | 3.6 | 0.1 |
| 486 | 27.4 | 3.1 | 0.1 |
| 589 | 26.1 | 3.2 | 0.1 |
| 656 | 25.8 | 3.2 | 0.2 |
| 1064 | 21.6 | 2.8 | 0.2 |
| 1550 | 20.6 | 2.8 | 0.3 |
| 2500 | 18.2 | 2.4 | 0.4 |

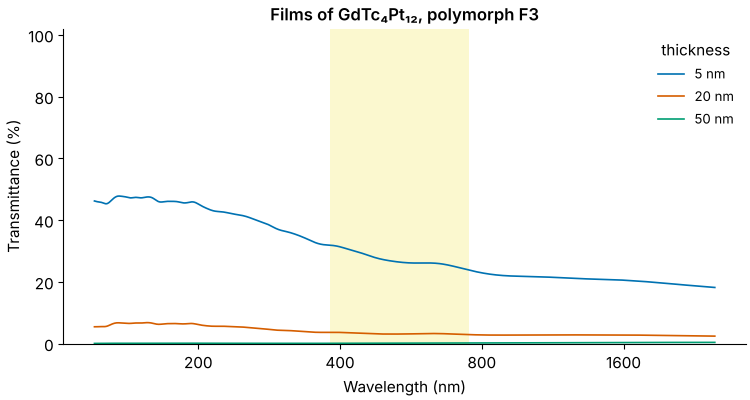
Ordering F3-1 (Pm). The transmittance of free-standing films of fine grains. Yellow marks the visible range.

#### Error bars

Each value was found again on each mesh alone. Its error bar is their standard deviation. The meshes are close to each other, and all have the same count along a₂ and a₃, so that covers only part of the sampling's error, and not the smearing, the functional or the assumed damping. Every mesh has the carriers' plasma energies, whose own error is left out.

|  | Value | 2×2×2 | 3×2×2 | 4×2×2 | ± |
| --- | --- | --- | --- | --- | --- |
| Reflectance at 193 nm (%) | 47.0 | 47.6 | 45.7 | 47.8 | 1.2 |
| Reflectance at 450 nm (%) | 68.3 | 70.7 | 66.5 | 67.5 | 2.1 |
| Reflectance at 589 nm (%) | 70.0 | 71.2 | 68.7 | 70.1 | 1.2 |
| Reflectance at 1550 nm (%) | 79.0 | 79.8 | 78.0 | 79.2 | 1.0 |

### Ordering F3-8 (Pm)

#### Set-up

The cell has 34 atoms, and these vectors in Å, which fix the axes x, y and z and all fractional coordinates: a₁ = (0.0000, -3.8932, 0.0000); a₂ = (-10.1595, 0.0000, 0.0171); a₃ = (4.7942, 0.0000, -13.2412). The ground state is that of r²SCAN+rVV10 in VASP, at 600 eV on a 9×4×3 mesh, with 588 valence electrons. A Hubbard U − J of 2.6 eV on the f shell of Gd is added, as calculated in VASP for this composition, chosen within the range tried to match HSE06's moment, and the structure is kept as it was relaxed, without a U and with the relaxation's own spins. That relaxation ended with no gap. The spins are parallel, as in the relaxation, which need not be the lowest order.

```
       N       E                     dE             d eps       ncg     rms          rms(c)
DAV:   1     0.154248363868E+05    0.15425E+05   -0.35323E+05 49624   0.260E+03
DAV:   2     0.857631441570E+03   -0.14567E+05   -0.14172E+05 50920   0.106E+03
DAV:   3    -0.160678104501E+04   -0.24644E+04   -0.23232E+04 62684   0.433E+02
DAV:   4    -0.189375444007E+04   -0.28697E+03   -0.25529E+03 71516   0.158E+02
DAV:   5    -0.192920395324E+04   -0.35450E+02   -0.32266E+02 81288   0.485E+01
DAV:   6    -0.193283166479E+04   -0.36277E+01   -0.34222E+01 90000   0.141E+01    0.433E+02
DAV:   7    -0.152103014773E+04    0.41180E+03   -0.14514E+02 69528   0.420E+01    0.292E+02
DAV:   8    -0.152861196729E+04   -0.75818E+01   -0.80070E+01 69864   0.541E+01    0.126E+02
DAV:   9    -0.153572704599E+04   -0.71151E+01   -0.50517E+01 75408   0.326E+01    0.677E+01
DAV:  10    -0.152445893004E+04    0.11268E+02   -0.24595E+01 68448   0.163E+01    0.377E+01
DAV:  11    -0.152451331724E+04   -0.54387E-01   -0.45547E+00 71920   0.873E+00    0.279E+01
DAV:  12    -0.152449142840E+04    0.21889E-01   -0.20673E+00 71800   0.640E+00    0.178E+01
DAV:  13    -0.152428764799E+04    0.20378E+00   -0.79867E-01 74416   0.421E+00    0.134E+01
DAV:  14    -0.152425070760E+04    0.36940E-01   -0.27201E-01 73816   0.251E+00    0.113E+01
DAV:  15    -0.152422466975E+04    0.26038E-01   -0.27358E-01 71328   0.274E+00    0.655E+00
DAV:  16    -0.152419897820E+04    0.25692E-01   -0.16682E-01 71480   0.220E+00    0.485E+00
DAV:  17    -0.152419735459E+04    0.16236E-02   -0.59863E-02 77664   0.114E+00    0.321E+00
DAV:  18    -0.152419778208E+04   -0.42748E-03   -0.16566E-02 80960   0.514E-01    0.107E+00
DAV:  19    -0.152419802492E+04   -0.24284E-03   -0.37862E-03 81760   0.261E-01    0.893E-01
DAV:  20    -0.152419787797E+04    0.14694E-03   -0.19441E-03 80152   0.184E-01    0.591E-01
DAV:  21    -0.152419761907E+04    0.25890E-03   -0.11959E-03 70856   0.154E-01    0.429E-01
DAV:  22    -0.152419768218E+04   -0.63113E-04   -0.67237E-04 65136   0.101E-01    0.293E-01
DAV:  23    -0.152419765129E+04    0.30896E-04   -0.23096E-04 66480   0.794E-02    0.927E-02
DAV:  24    -0.152419763847E+04    0.12812E-04   -0.89216E-05 58944   0.354E-02    0.664E-02
DAV:  25    -0.152419764229E+04   -0.38211E-05   -0.14011E-05 29296   0.198E-02
   1 F= -.15241976E+04 E0= -.15241397E+04  d E =-.115932E+00  mag=   -14.0176
```

Its density was then held while many empty bands were found on other meshes. ε₂ is the sum of the squared dipoles of all the vertical transitions at each energy, broadened by Gaussians of 0.2 eV, and ε₁ follows from it by the Kramers–Kronig relation. This treats electrons and holes as independent, so it has no excitons, no local fields and no transitions that need a phonon. These are the optical run's main settings.

```
ENCUT = 600
NBANDS = 457
ISMEAR = 0
SIGMA = 0.2
ISPIN = 2
LDAU = True
LDAUL = -1 3 -1
LDAUU = 0.0 2.6 0.0
METAGGA = R2SCAN
LUSE_VDW = True
BPARAM = 11.95
CPARAM = 0.0093
ICHARG = 11
LOPTICS = True
OMEGAMAX = 120
NEDOS = 12001
CSHIFT = 0.01
```

#### Convergence

Bands cross the Fermi level, so there is no gap, and the free electrons screen light with a plasma energy ωp, which their velocities at the Fermi level set. A run is complete up to its top band's lowest level, measured from the Fermi level, and VASP rounds the number of bands up to suit its processors.

On the 2×2×2 mesh VASP gives this tensor of ωp², in eV²:

```
 plasma frequency squared (from intraband transitions)
       0.000       0.000      -0.000
       0.000       0.000       0.000
      -0.000       0.000       0.000
```

On the 3×2×2 mesh VASP gives this tensor of ωp², in eV²:

```
 plasma frequency squared (from intraband transitions)
       0.000       0.000      -0.000
       0.000       4.750       0.000
      -0.000       0.000       0.000
```

On the 4×2×2 mesh VASP gives this tensor of ωp², in eV²:

```
 plasma frequency squared (from intraband transitions)
       0.000       0.000      -0.000
       0.000       5.292       0.000
      -0.000       0.000       0.000
```

| Mesh | Distinct points | Bands | Complete to (eV) | ωp² along x (eV²) | Along y | Along z |
| --- | --- | --- | --- | --- | --- | --- |
| 2×2×2 | 8 | 464 | 20.68 | 0.00 | 0.00 | 0.00 |
| 3×2×2 | 8 | 464 | 20.57 | 0.00 | 4.75 | 0.00 |
| 4×2×2 | 12 | 464 | 20.61 | 0.00 | 5.29 | 0.00 |

A metal's sums are rough, so the meshes are averaged. Symmetry cancels the velocity at every point of the 2×2×2 mesh, so its ωp² is left out of the mean, and it takes the others'. The free electrons add −ωp² / (ω (ω + iγ)) to the tensor, with an assumed damping γ of 0.1 eV. VASP's mean ωp² is 1.674 eV², whose root is 1.29 eV.

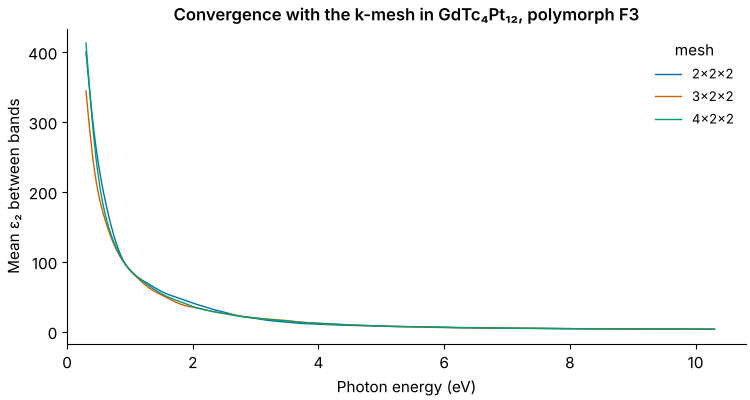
Ordering F3-8 (Pm). The mean ε₂ of transitions between bands on each k-mesh, as calculated, with no shift and no further smoothing.

#### The spectrum

 These are rows of VASP's imaginary part, every 0.1 eV and then every 0.5, on the 4×2×2 mesh, which has only the transitions between bands.

```
  frequency dependent IMAGINARY DIELECTRIC FUNCTION (independent particle, no local field effects) density-density
     E(ev)      X         Y         Z
    0.100000  339.078400  364.476828  376.902759
    0.200000  460.481085  468.204465  523.748597
    0.300000  400.525374  372.797576  465.893868
    0.400000  299.421115  258.438554  346.538269
    0.500000  222.928056  191.879313  245.479825
    0.600000  173.619142  156.919337  179.424731
    0.700000  141.112612  133.629630  140.943489
    0.800000  117.957204  115.053462  116.706556
    0.900000  100.865473   99.794524   99.702287
    1.000000   88.693638   88.491129   87.579432
    1.100000   79.786546   81.215852   77.627970
    1.200000   72.015251   76.421397   68.395959
    1.300000   64.460880   72.053263   60.411193
    1.400000   57.703500   66.874362   54.074923
    1.500000   52.487775   60.982649   49.122296
    1.600000   48.705260   55.283338   45.175262
    1.700000   45.639018   50.550222   41.863670
    1.800000   42.428401   46.760756   38.710983
    1.900000   38.487083   43.533635   35.411638
    2.000000   34.193175   40.507573   32.553019
    2.100000   30.558580   37.497859   30.881434
    2.200000   27.932735   34.805086   29.878917
    2.300000   25.972427   32.707247   28.595253
    2.400000   24.455952   30.852815   26.938334
    2.500000   23.303486   28.665842   25.177646
    2.600000   22.395450   26.040868   23.442174
    2.700000   21.687006   23.471617   21.947101
    2.800000   21.125923   21.548370   20.851286
    2.900000   20.496954   20.234478   19.989264
    3.000000   19.606113   19.084607   19.045718
    3.100000   18.582051   17.972283   17.934184
    3.200000   17.779340   16.956030   16.905449
    3.300000   17.256439   15.998021   16.175263
    3.400000   16.657641   15.108051   15.605108
    3.500000   15.727349   14.319227   14.938290
    3.600000   14.563879   13.610769   14.217405
    3.700000   13.428680   12.936540   13.677174
    3.800000   12.546305   12.260867   13.353085
    3.900000   11.980314   11.605635   13.076067
    4.000000   11.632475   10.976714   12.704057
    4.100000   11.344117   10.321939   12.184359
    4.200000   11.010203    9.675439   11.525635
    4.300000   10.637227    9.159303   10.847607
    4.400000   10.301820    8.802890   10.335474
    4.500000   10.017827    8.539654   10.004855
    4.600000    9.697737    8.325166    9.665824
    4.700000    9.287169    8.135008    9.227133
    4.800000    8.826801    7.929775    8.807410
    4.900000    8.382305    7.674730    8.490877
    5.000000    7.991070    7.373991    8.217331
    5.100000    7.684482    7.098347    7.929710
    5.200000    7.482605    6.920012    7.647279
    5.300000    7.358634    6.813295    7.420499
    5.400000    7.250628    6.708973    7.267251
    5.500000    7.099781    6.582270    7.120243
    5.600000    6.899370    6.433382    6.898697
    5.700000    6.683239    6.269476    6.615545
    5.800000    6.462593    6.111123    6.341320
    5.900000    6.238897    5.950255    6.116072
    6.000000    6.021013    5.756080    5.934250
    6.100000    5.808041    5.542006    5.775100
    6.200000    5.627471    5.363607    5.625188
    6.300000    5.530308    5.252068    5.475884
    6.400000    5.508898    5.195723    5.333556
    6.500000    5.489055    5.165512    5.213536
    6.600000    5.408972    5.116106    5.096379
    6.700000    5.261035    5.022109    4.953453
    6.800000    5.079762    4.924388    4.801078
    6.900000    4.910957    4.870774    4.673430
    7.000000    4.769142    4.843487    4.585281
    7.100000    4.644107    4.798144    4.525985
    7.200000    4.555264    4.719532    4.473541
    7.300000    4.524006    4.613215    4.423892
    7.400000    4.505555    4.501039    4.375425
    7.500000    4.443907    4.405554    4.310815
    7.600000    4.353563    4.315487    4.228299
    7.700000    4.274089    4.231604    4.147194
    7.800000    4.208517    4.187542    4.080394
    7.900000    4.138395    4.172512    4.025277
    8.000000    4.050270    4.143646    3.972583
    8.100000    3.948611    4.098103    3.917919
    8.200000    3.846059    4.058699    3.865680
    8.300000    3.752297    4.038165    3.825163
    8.400000    3.685804    4.034975    3.801234
    8.500000    3.656344    4.028745    3.785460
    8.600000    3.642733    3.989301    3.752499
    8.700000    3.621307    3.902130    3.683250
    8.800000    3.592960    3.768372    3.593650
    8.900000    3.566177    3.608912    3.511370
    9.000000    3.542812    3.482156    3.446916
    9.100000    3.526637    3.446451    3.410035
    9.200000    3.521149    3.496239    3.417047
    9.300000    3.518929    3.568749    3.463038
    9.400000    3.504700    3.618115    3.502802
    9.500000    3.480018    3.647604    3.498739
    9.600000    3.464863    3.669238    3.471074
    9.700000    3.452935    3.670613    3.447353
    9.800000    3.408934    3.638035    3.422506
    9.900000    3.328811    3.589060    3.394854
   10.000000    3.251415    3.554927    3.376078
   10.100000    3.203465    3.532965    3.374944
   10.200000    3.178724    3.486724    3.379253
   10.300000    3.168380    3.393685    3.357034
   10.500000    3.163935    3.162323    3.257171
   11.000000    2.951099    2.914406    3.044006
   11.500000    2.704152    2.486544    2.844383
   12.000000    2.525203    2.291709    2.505024
   12.500000    2.365550    2.245130    2.342572
   13.000000    2.323509    2.086380    2.168012
   13.500000    2.019599    2.117739    2.061765
   14.000000    1.907510    2.146143    2.013690
   14.500000    1.923239    2.165849    1.776428
   15.000000    1.862727    1.998080    1.988308
   15.500000    1.936149    1.911516    1.875954
   16.000000    1.910563    1.883039    1.982430
   16.500000    1.984293    2.047421    1.914488
   17.000000    2.142665    2.130083    2.098721
   17.500000    2.232130    2.290238    2.302057
   18.000000    2.594812    2.734636    2.597805
   18.500000    2.911921    3.062262    3.036455
   19.000000    3.336606    3.255972    3.409392
   19.500000    3.566614    3.156025    3.484848
   20.000000    3.480001    3.265885    3.441083
   20.500000    3.108177    3.032685    3.072699
```

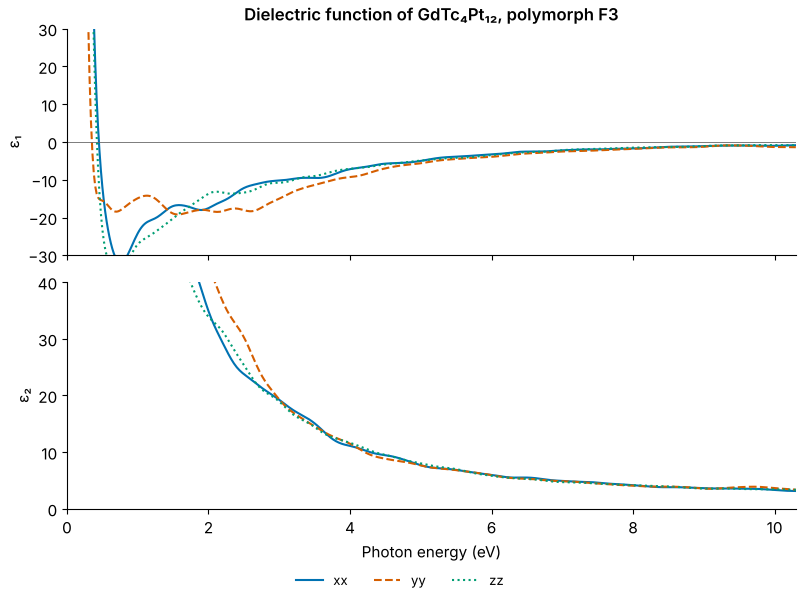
Ordering F3-8 (Pm). The real (top) and imaginary (bottom) diagonal parts of the dielectric tensor from independent transitions in r²SCAN+rVV10+U, with the free electrons' term. It is drawn from 0.1 eV, with the scales cut.

The table gives the tensor that results, in the axes above, each value as a mean over 0.02 eV. The complex index is n + ik = √ε, the absorption coefficient is α = 4πk/λ, and the reflectance face on is |(√ε − 1)/(√ε + 1)|². In the table n, k and α are those of the mean of the tensor's diagonal, and R is the mean over its three principal polarisations.

| Energy (eV) | ε₁ xx | ε₁ yy | ε₁ zz | ε₂ xx | ε₂ yy | ε₂ zz | n | k | α (1/µm) | R (%) |
| --- | --- | --- | --- | --- | --- | --- | --- | --- | --- | --- |
| 0.2 | 308.42 | 177.62 | 328.26 | 440.86 | 498.91 | 453.73 | 20.118 | 11.545 | 23.40 | 86.2 |
| 0.3 | 110.29 | 32.23 | 116.47 | 385.94 | 379.15 | 409.14 | 15.607 | 12.540 | 38.13 | 85.6 |
| 0.4 | 20.78 | -11.78 | 12.62 | 294.45 | 266.13 | 312.03 | 12.210 | 11.911 | 48.29 | 84.6 |
| 0.5 | -11.82 | -15.54 | -23.06 | 225.42 | 202.39 | 231.87 | 10.093 | 10.894 | 55.21 | 83.3 |
| 0.6 | -25.09 | -17.28 | -32.16 | 178.70 | 165.68 | 179.10 | 8.701 | 10.027 | 60.98 | 82.1 |
| 0.7 | -31.08 | -18.45 | -34.32 | 144.07 | 138.62 | 143.99 | 7.648 | 9.298 | 65.97 | 81.0 |
| 0.8 | -31.55 | -17.48 | -33.46 | 117.03 | 118.58 | 117.98 | 6.839 | 8.617 | 69.87 | 79.9 |
| 0.9 | -28.22 | -16.04 | -30.13 | 97.39 | 104.18 | 99.24 | 6.265 | 8.003 | 73.00 | 78.6 |
| 1.0 | -24.20 | -14.91 | -27.12 | 84.39 | 93.51 | 86.56 | 5.865 | 7.515 | 76.17 | 77.4 |
| 1.1 | -21.66 | -14.26 | -25.60 | 75.58 | 85.53 | 76.76 | 5.540 | 7.156 | 79.78 | 76.5 |
| 1.2 | -20.61 | -14.49 | -24.44 | 68.30 | 79.42 | 68.18 | 5.235 | 6.874 | 83.61 | 75.8 |
| 1.3 | -19.60 | -15.80 | -23.11 | 61.56 | 74.11 | 60.86 | 4.942 | 6.628 | 87.33 | 75.1 |
| 1.4 | -18.09 | -17.64 | -21.70 | 56.13 | 68.55 | 54.66 | 4.670 | 6.400 | 90.81 | 74.5 |
| 1.5 | -16.97 | -18.96 | -20.20 | 52.24 | 62.54 | 49.45 | 4.424 | 6.187 | 94.07 | 73.9 |
| 1.6 | -16.72 | -19.16 | -18.77 | 49.04 | 56.86 | 45.15 | 4.203 | 5.990 | 97.14 | 73.3 |
| 1.7 | -17.05 | -18.71 | -17.48 | 45.90 | 52.21 | 41.49 | 4.003 | 5.811 | 100.13 | 72.8 |
| 1.8 | -17.65 | -18.23 | -16.22 | 42.53 | 48.49 | 38.32 | 3.815 | 5.650 | 103.08 | 72.3 |
| 1.9 | -18.01 | -17.96 | -14.91 | 38.70 | 45.44 | 35.72 | 3.636 | 5.494 | 105.80 | 71.8 |
| 2.0 | -17.52 | -18.15 | -13.72 | 34.89 | 42.71 | 33.88 | 3.477 | 5.344 | 108.32 | 71.3 |
| 2.1 | -16.54 | -18.50 | -13.17 | 31.84 | 39.69 | 32.65 | 3.331 | 5.212 | 110.94 | 70.9 |
| 2.2 | -15.67 | -18.33 | -13.39 | 29.29 | 36.60 | 31.27 | 3.181 | 5.091 | 113.51 | 70.6 |
| 2.3 | -14.67 | -17.79 | -13.68 | 26.88 | 34.15 | 29.34 | 3.037 | 4.960 | 115.62 | 70.2 |
| 2.4 | -13.35 | -17.63 | -13.62 | 24.97 | 32.31 | 27.30 | 2.916 | 4.834 | 117.59 | 69.7 |
| 2.5 | -12.20 | -18.05 | -13.41 | 23.76 | 30.27 | 25.36 | 2.797 | 4.731 | 119.87 | 69.4 |
| 2.6 | -11.51 | -18.35 | -13.00 | 22.82 | 27.60 | 23.42 | 2.662 | 4.623 | 121.82 | 69.1 |
| 2.7 | -11.05 | -17.87 | -12.20 | 21.84 | 24.77 | 21.73 | 2.538 | 4.488 | 122.83 | 68.7 |
| 2.8 | -10.63 | -16.83 | -11.35 | 20.92 | 22.52 | 20.61 | 2.452 | 4.353 | 123.54 | 68.0 |
| 2.9 | -10.35 | -15.87 | -10.89 | 20.10 | 20.83 | 19.84 | 2.384 | 4.249 | 124.88 | 67.6 |
| 3.0 | -10.20 | -15.01 | -10.78 | 19.23 | 19.29 | 18.92 | 2.302 | 4.159 | 126.45 | 67.3 |
| 3.1 | -10.03 | -14.05 | -10.58 | 18.27 | 17.95 | 17.72 | 2.216 | 4.057 | 127.48 | 66.9 |
| 3.2 | -9.76 | -13.16 | -10.05 | 17.38 | 16.94 | 16.60 | 2.149 | 3.951 | 128.13 | 66.3 |
| 3.3 | -9.54 | -12.46 | -9.50 | 16.65 | 16.10 | 15.85 | 2.098 | 3.860 | 129.11 | 65.7 |
| 3.4 | -9.49 | -11.88 | -9.21 | 15.95 | 15.31 | 15.21 | 2.043 | 3.791 | 130.62 | 65.4 |
| 3.5 | -9.54 | -11.37 | -9.02 | 15.07 | 14.55 | 14.41 | 1.971 | 3.723 | 132.08 | 65.2 |
| 3.6 | -9.47 | -10.89 | -8.64 | 13.97 | 13.79 | 13.54 | 1.891 | 3.639 | 132.78 | 64.9 |
| 3.7 | -9.06 | -10.38 | -8.11 | 12.82 | 13.09 | 12.85 | 1.826 | 3.538 | 132.68 | 64.3 |
| 3.8 | -8.38 | -9.89 | -7.63 | 11.93 | 12.52 | 12.40 | 1.786 | 3.439 | 132.43 | 63.5 |
| 3.9 | -7.69 | -9.53 | -7.32 | 11.40 | 12.03 | 12.03 | 1.760 | 3.358 | 132.73 | 62.7 |
| 4.0 | -7.20 | -9.29 | -7.11 | 11.09 | 11.48 | 11.64 | 1.730 | 3.296 | 133.61 | 62.2 |
| 4.1 | -6.91 | -9.04 | -6.94 | 10.76 | 10.78 | 11.19 | 1.686 | 3.237 | 134.49 | 61.8 |
| 4.2 | -6.65 | -8.61 | -6.76 | 10.33 | 10.04 | 10.70 | 1.636 | 3.165 | 134.75 | 61.4 |
| 4.3 | -6.32 | -8.03 | -6.51 | 9.92 | 9.46 | 10.21 | 1.599 | 3.083 | 134.38 | 60.7 |
| 4.4 | -5.97 | -7.46 | -6.19 | 9.64 | 9.08 | 9.80 | 1.581 | 3.006 | 134.07 | 59.7 |
| 4.5 | -5.74 | -6.99 | -5.92 | 9.45 | 8.82 | 9.50 | 1.571 | 2.947 | 134.39 | 59.0 |
| 4.6 | -5.63 | -6.60 | -5.75 | 9.23 | 8.59 | 9.20 | 1.553 | 2.900 | 135.19 | 58.4 |
| 4.7 | -5.57 | -6.29 | -5.57 | 8.90 | 8.39 | 8.85 | 1.527 | 2.853 | 135.93 | 58.0 |
| 4.8 | -5.47 | -6.05 | -5.34 | 8.50 | 8.19 | 8.52 | 1.498 | 2.804 | 136.43 | 57.5 |
| 4.9 | -5.29 | -5.86 | -5.12 | 8.08 | 7.94 | 8.26 | 1.470 | 2.753 | 136.74 | 57.0 |
| 5.0 | -5.02 | -5.63 | -4.94 | 7.68 | 7.64 | 8.01 | 1.441 | 2.697 | 136.70 | 56.5 |
| 5.1 | -4.68 | -5.33 | -4.77 | 7.38 | 7.37 | 7.75 | 1.422 | 2.636 | 136.28 | 55.6 |
| 5.2 | -4.36 | -5.03 | -4.58 | 7.21 | 7.20 | 7.51 | 1.415 | 2.581 | 136.00 | 54.7 |
| 5.3 | -4.13 | -4.81 | -4.39 | 7.11 | 7.09 | 7.32 | 1.413 | 2.537 | 136.30 | 53.9 |
| 5.4 | -3.99 | -4.65 | -4.26 | 7.00 | 6.96 | 7.17 | 1.406 | 2.505 | 137.10 | 53.4 |
| 5.5 | -3.89 | -4.51 | -4.20 | 6.85 | 6.81 | 6.99 | 1.390 | 2.477 | 138.06 | 53.1 |
| 5.6 | -3.79 | -4.38 | -4.15 | 6.67 | 6.65 | 6.73 | 1.367 | 2.445 | 138.75 | 52.8 |
| 5.7 | -3.67 | -4.25 | -4.02 | 6.48 | 6.48 | 6.43 | 1.343 | 2.405 | 138.97 | 52.3 |
| 5.8 | -3.54 | -4.13 | -3.82 | 6.29 | 6.32 | 6.18 | 1.325 | 2.364 | 138.96 | 51.8 |
| 5.9 | -3.40 | -4.04 | -3.64 | 6.13 | 6.15 | 5.99 | 1.309 | 2.325 | 139.04 | 51.2 |
| 6.0 | -3.29 | -3.93 | -3.47 | 5.97 | 5.93 | 5.81 | 1.291 | 2.287 | 139.08 | 50.7 |
| 6.1 | -3.17 | -3.77 | -3.29 | 5.78 | 5.71 | 5.64 | 1.273 | 2.243 | 138.69 | 50.1 |
| 6.2 | -2.99 | -3.56 | -3.11 | 5.59 | 5.53 | 5.51 | 1.263 | 2.194 | 137.88 | 49.1 |
| 6.3 | -2.76 | -3.35 | -2.95 | 5.50 | 5.41 | 5.42 | 1.266 | 2.150 | 137.26 | 48.1 |
| 6.4 | -2.60 | -3.18 | -2.81 | 5.50 | 5.33 | 5.34 | 1.273 | 2.117 | 137.35 | 47.2 |
| 6.5 | -2.55 | -3.05 | -2.71 | 5.50 | 5.28 | 5.27 | 1.276 | 2.097 | 138.15 | 46.7 |
| 6.6 | -2.56 | -2.96 | -2.64 | 5.43 | 5.21 | 5.18 | 1.267 | 2.080 | 139.17 | 46.5 |
| 6.7 | -2.55 | -2.88 | -2.59 | 5.27 | 5.10 | 5.05 | 1.250 | 2.057 | 139.71 | 46.2 |
| 6.8 | -2.46 | -2.76 | -2.49 | 5.11 | 4.98 | 4.89 | 1.234 | 2.023 | 139.44 | 45.7 |
| 6.9 | -2.33 | -2.63 | -2.34 | 4.98 | 4.91 | 4.76 | 1.229 | 1.986 | 138.89 | 44.8 |
| 7.0 | -2.22 | -2.53 | -2.17 | 4.91 | 4.86 | 4.69 | 1.232 | 1.956 | 138.79 | 44.0 |
| 7.1 | -2.14 | -2.47 | -2.06 | 4.84 | 4.81 | 4.67 | 1.234 | 1.935 | 139.23 | 43.5 |
| 7.2 | -2.06 | -2.42 | -1.99 | 4.78 | 4.74 | 4.64 | 1.232 | 1.916 | 139.85 | 43.1 |
| 7.3 | -1.99 | -2.37 | -1.94 | 4.74 | 4.65 | 4.59 | 1.227 | 1.899 | 140.48 | 42.7 |
| 7.4 | -1.97 | -2.31 | -1.88 | 4.70 | 4.54 | 4.52 | 1.219 | 1.881 | 141.11 | 42.4 |
| 7.5 | -1.96 | -2.23 | -1.83 | 4.61 | 4.45 | 4.45 | 1.209 | 1.863 | 141.62 | 42.1 |
| 7.6 | -1.92 | -2.17 | -1.78 | 4.49 | 4.36 | 4.38 | 1.197 | 1.841 | 141.81 | 41.7 |
| 7.7 | -1.86 | -2.08 | -1.71 | 4.39 | 4.26 | 4.30 | 1.189 | 1.815 | 141.68 | 41.2 |
| 7.8 | -1.79 | -1.98 | -1.63 | 4.32 | 4.18 | 4.23 | 1.185 | 1.791 | 141.57 | 40.6 |
| 7.9 | -1.75 | -1.90 | -1.56 | 4.24 | 4.13 | 4.19 | 1.183 | 1.771 | 141.77 | 40.1 |
| 8.0 | -1.72 | -1.83 | -1.50 | 4.15 | 4.07 | 4.16 | 1.177 | 1.752 | 142.08 | 39.7 |
| 8.1 | -1.67 | -1.75 | -1.47 | 4.05 | 3.99 | 4.11 | 1.170 | 1.731 | 142.13 | 39.3 |
| 8.2 | -1.59 | -1.65 | -1.43 | 3.94 | 3.94 | 4.06 | 1.165 | 1.708 | 141.92 | 38.7 |
| 8.3 | -1.49 | -1.56 | -1.39 | 3.86 | 3.91 | 4.00 | 1.165 | 1.684 | 141.68 | 38.1 |
| 8.4 | -1.38 | -1.49 | -1.35 | 3.81 | 3.90 | 3.96 | 1.168 | 1.664 | 141.68 | 37.4 |
| 8.5 | -1.29 | -1.44 | -1.32 | 3.80 | 3.89 | 3.93 | 1.173 | 1.651 | 142.22 | 37.0 |
| 8.6 | -1.24 | -1.42 | -1.32 | 3.80 | 3.88 | 3.87 | 1.172 | 1.643 | 143.19 | 36.8 |
| 8.7 | -1.22 | -1.42 | -1.30 | 3.78 | 3.83 | 3.78 | 1.163 | 1.632 | 143.95 | 36.7 |
| 8.8 | -1.20 | -1.40 | -1.24 | 3.73 | 3.76 | 3.68 | 1.153 | 1.616 | 144.10 | 36.4 |
| 8.9 | -1.16 | -1.36 | -1.16 | 3.67 | 3.66 | 3.61 | 1.145 | 1.593 | 143.74 | 35.9 |
| 9.0 | -1.11 | -1.26 | -1.08 | 3.62 | 3.56 | 3.57 | 1.143 | 1.568 | 142.99 | 35.1 |
| 9.1 | -1.05 | -1.11 | -1.00 | 3.58 | 3.53 | 3.55 | 1.152 | 1.543 | 142.30 | 34.3 |
| 9.2 | -0.99 | -0.98 | -0.94 | 3.57 | 3.57 | 3.56 | 1.168 | 1.528 | 142.45 | 33.6 |
| 9.3 | -0.96 | -0.91 | -0.92 | 3.58 | 3.66 | 3.57 | 1.181 | 1.525 | 143.78 | 33.3 |
| 9.4 | -0.96 | -0.90 | -0.93 | 3.57 | 3.74 | 3.56 | 1.185 | 1.528 | 145.61 | 33.3 |
| 9.5 | -0.95 | -0.93 | -0.92 | 3.54 | 3.80 | 3.51 | 1.184 | 1.528 | 147.14 | 33.4 |
| 9.6 | -0.94 | -0.98 | -0.88 | 3.53 | 3.86 | 3.47 | 1.183 | 1.528 | 148.70 | 33.4 |
| 9.7 | -0.95 | -1.08 | -0.85 | 3.51 | 3.89 | 3.45 | 1.179 | 1.534 | 150.77 | 33.5 |
| 9.8 | -0.99 | -1.20 | -0.83 | 3.48 | 3.85 | 3.44 | 1.166 | 1.539 | 152.83 | 33.9 |
| 9.9 | -1.02 | -1.29 | -0.83 | 3.40 | 3.75 | 3.43 | 1.147 | 1.537 | 154.21 | 34.1 |
| 10.0 | -1.01 | -1.34 | -0.83 | 3.30 | 3.64 | 3.41 | 1.129 | 1.528 | 154.83 | 34.2 |
| 10.1 | -0.97 | -1.35 | -0.83 | 3.21 | 3.54 | 3.39 | 1.116 | 1.515 | 155.08 | 34.1 |
| 10.2 | -0.91 | -1.36 | -0.85 | 3.16 | 3.46 | 3.37 | 1.106 | 1.504 | 155.51 | 33.9 |
| 10.5 | -0.81 | -1.36 | -0.92 | 3.08 | 3.11 | 3.19 | 1.063 | 1.470 | 156.48 | 33.8 |
| 11.0 | -0.75 | -1.15 | -0.76 | 2.90 | 2.87 | 2.89 | 1.032 | 1.398 | 155.82 | 32.2 |
| 11.5 | -0.66 | -1.09 | -0.69 | 2.67 | 2.39 | 2.71 | 0.974 | 1.327 | 154.70 | 31.3 |
| 12.0 | -0.50 | -0.64 | -0.56 | 2.50 | 2.15 | 2.55 | 0.974 | 1.231 | 149.75 | 28.1 |
| 12.5 | -0.40 | -0.46 | -0.49 | 2.40 | 2.10 | 2.41 | 0.973 | 1.183 | 149.84 | 26.5 |
| 13.0 | -0.36 | -0.24 | -0.42 | 2.32 | 1.95 | 2.21 | 0.960 | 1.123 | 148.00 | 24.7 |
| 13.5 | -0.29 | 0.04 | -0.25 | 2.09 | 2.04 | 2.06 | 0.976 | 1.057 | 144.67 | 22.3 |
| 14.0 | -0.09 | 0.02 | -0.09 | 1.90 | 2.04 | 1.95 | 0.978 | 1.005 | 142.63 | 20.6 |
| 14.5 | 0.12 | 0.11 | 0.11 | 1.91 | 2.10 | 1.80 | 1.014 | 0.955 | 140.40 | 18.4 |
| 15.0 | 0.27 | 0.16 | 0.27 | 1.91 | 1.96 | 1.95 | 1.045 | 0.928 | 141.12 | 17.1 |
| 15.5 | 0.31 | 0.31 | 0.42 | 1.90 | 1.88 | 1.86 | 1.063 | 0.884 | 138.85 | 15.6 |
| 16.0 | 0.50 | 0.54 | 0.47 | 1.84 | 1.90 | 1.95 | 1.111 | 0.854 | 138.57 | 14.3 |
| 16.5 | 0.65 | 0.60 | 0.63 | 1.91 | 2.07 | 1.86 | 1.155 | 0.842 | 140.84 | 13.7 |
| 17.0 | 0.80 | 0.77 | 0.81 | 2.06 | 2.08 | 2.05 | 1.225 | 0.841 | 144.84 | 13.4 |
| 17.5 | 0.95 | 0.94 | 0.94 | 2.20 | 2.26 | 2.25 | 1.299 | 0.862 | 152.81 | 13.8 |
| 18.0 | 1.05 | 1.05 | 1.08 | 2.60 | 2.78 | 2.57 | 1.399 | 0.947 | 172.74 | 15.9 |
| 18.5 | 0.84 | 0.63 | 0.88 | 3.03 | 3.18 | 3.13 | 1.412 | 1.102 | 206.56 | 19.7 |
| 19.0 | 0.43 | 0.18 | 0.34 | 3.38 | 3.42 | 3.41 | 1.366 | 1.245 | 239.79 | 23.6 |
| 19.5 | 0.00 | -0.33 | -0.17 | 3.58 | 3.24 | 3.44 | 1.275 | 1.340 | 264.90 | 26.9 |
| 20.0 | -0.80 | -0.56 | -0.65 | 3.36 | 3.15 | 3.35 | 1.159 | 1.419 | 287.58 | 30.5 |
| 20.5 | -1.15 | -0.97 | -1.14 | 3.03 | 2.87 | 3.04 | 1.021 | 1.459 | 303.14 | 34.2 |

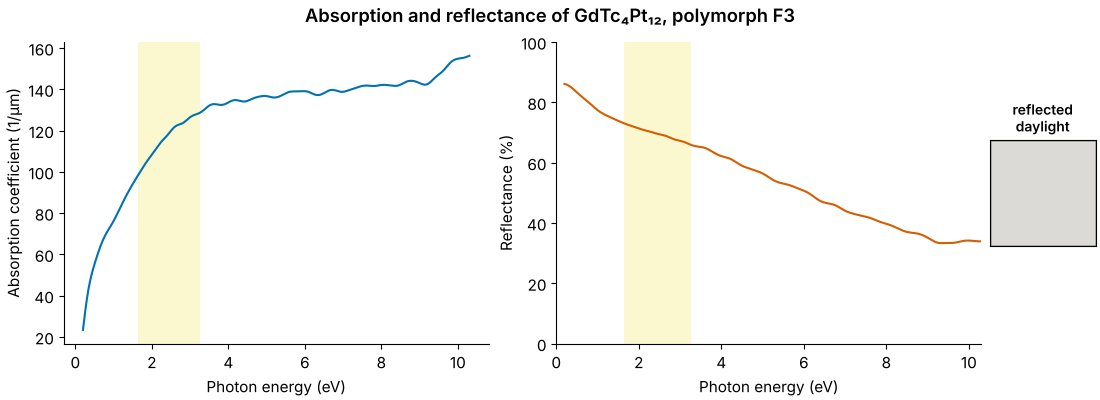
Ordering F3-8 (Pm). The absorption coefficient of the mean permittivity (left), and the reflectance face on as a mean over polarisations, smoothed by 0.05 eV (middle). Yellow marks the visible range. The square is the colour of reflected daylight.

Reflected daylight has the CIELAB coordinates L* 87, a* 0, b* 2, which is light grey.

#### Energy loss and films

A fast electron loses energy in proportion to −Im(1/ε), which peaks at a plasmon, where ε₁ passes through zero. A peak at which ε₁ stays far from zero comes from transitions between bands, and the main plasmon can lie above the range shown. Local fields, which are left out, move such peaks.

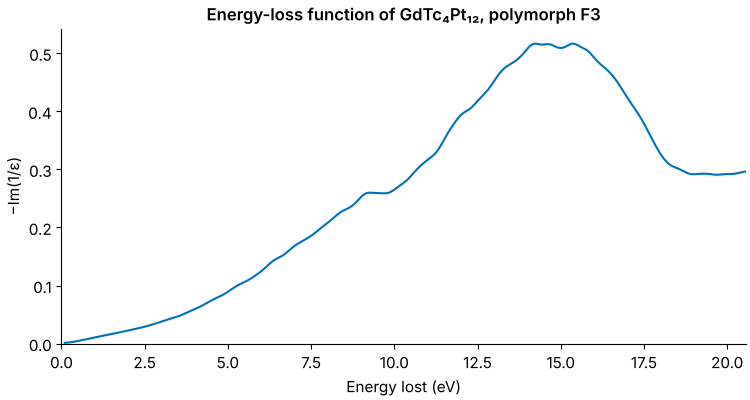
Ordering F3-8 (Pm). The loss function of the mean permittivity, as fast electrons would see it at small angles, smoothed by 0.1 eV.

| Peak (eV) | −Im(1/ε) | ε₁ there | ε₂ there |
| --- | --- | --- | --- |
| 15.36 | 0.52 | 0.29 | 1.88 |

A free-standing film of thickness d passes the share |(1 − r²) e^(iδ) / (1 − r² e^(2iδ))|² of the light, with r = (√ε − 1)/(√ε + 1) and δ = 2π √ε d/λ. The table gives it in %, for the mean permittivity.

| Wavelength (nm) | 5 nm | 20 nm | 50 nm |
| --- | --- | --- | --- |
| 193 | 45.3 | 6.3 | 0.1 |
| 248 | 41.2 | 5.2 | 0.1 |
| 355 | 33.1 | 3.7 | 0.1 |
| 405 | 30.8 | 3.5 | 0.1 |
| 486 | 27.5 | 3.1 | 0.1 |
| 589 | 25.3 | 3.0 | 0.1 |
| 656 | 24.5 | 2.9 | 0.1 |
| 1064 | 22.1 | 2.9 | 0.3 |
| 1550 | 20.3 | 2.7 | 0.3 |
| 2500 | 17.4 | 2.3 | 0.3 |

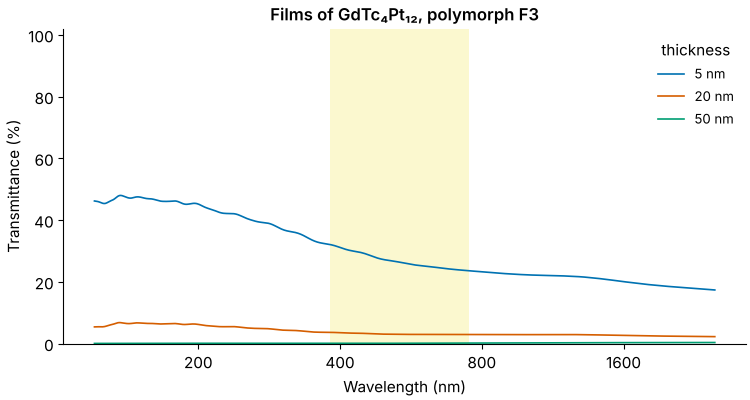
Ordering F3-8 (Pm). The transmittance of free-standing films of fine grains. Yellow marks the visible range.

#### Error bars

Each value was found again on each mesh alone. Its error bar is their standard deviation. The meshes are close to each other, and all have the same count along a₂ and a₃, so that covers only part of the sampling's error, and not the smearing, the functional or the assumed damping.

|  | Value | 2×2×2 | 3×2×2 | 4×2×2 | ± |
| --- | --- | --- | --- | --- | --- |
| Plasma energy of the free electrons, as a root mean square (eV) | 1.29 | left out | 1.26 | 1.33 | 0.05 |
| Greatest principal plasma energy (eV) | 2.24 | left out | 2.18 | 2.30 | 0.09 |
| Reflectance at 193 nm (%) | 47.1 | 47.8 | 45.7 | 48.0 | 1.3 |
| Reflectance at 450 nm (%) | 68.3 | 70.8 | 66.5 | 67.6 | 2.3 |
| Reflectance at 589 nm (%) | 70.9 | 72.4 | 69.1 | 71.1 | 1.7 |
| Reflectance at 1550 nm (%) | 79.9 | 80.9 | 78.7 | 79.9 | 1.1 |

### Means over the orderings

The weights are scaled to add to one: 0.615 and 0.385. The spread is the weighted standard deviation, and the error bar is the weighted mean of the orderings' own.

|  | F3-1 (Pm) | F3-8 (Pm) | Weighted mean | Spread |
| --- | --- | --- | --- | --- |
| Plasma energy of the free electrons, as a root mean square (eV) | 1.59 | 1.29 | 1.48 | 0.14 |
| Greatest principal plasma energy (eV) | 2.02 | 2.24 | 2.10 | 0.11 |
| Reflectance at 193 nm (%) | 47.0 | 47.1 | 47.0 ± 1.2 | 0.0 |
| Reflectance at 450 nm (%) | 68.3 | 68.3 | 68.3 ± 2.2 | 0.0 |
| Reflectance at 589 nm (%) | 70.0 | 70.9 | 70.4 ± 1.4 | 0.4 |
| Reflectance at 1550 nm (%) | 79.0 | 79.9 | 79.3 ± 1.0 | 0.4 |

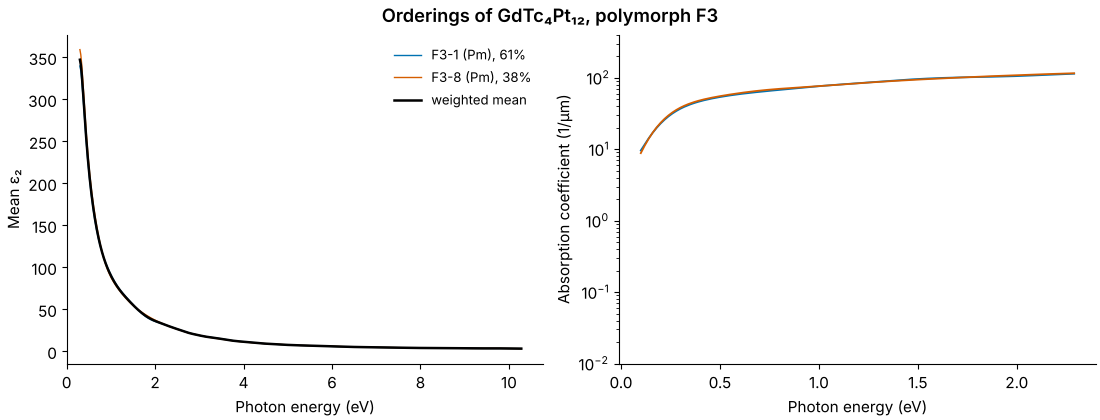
The mean ε₂ of each ordering, with the weight that it stands for at 300 K, and their weighted mean, smoothed by 0.05 eV (left), and each one's absorption near its edge (right). Any shift is each ordering's own.

### Limits

The means and the spread mix two methods: the principal plasma energies are BoltzTraP2's in F3-1 (Pm) (1.292, 1.355 and 2.018 eV, from a separate interpolation of the bands), and VASP's rougher ones in F3-8 (Pm).

The filling is smeared by 0.2 eV, which lowers the plasma energy of a band not much wider than that. The error bars don't cover it.

Along an axis with only two k-points symmetry can cancel the velocity, so VASP's plasma energy along it is probably too low, and a value near zero isn't a result.

n, k, α, the loss function and the films use the plain mean of ε, which is rough wherever ε₁ has unlike signs along the axes.



Further known sources of error: the limited number of empty bands.

## Fermi surface and conduction of GdTc4Pt12 (F3)

The bands are VASP's, in r²SCAN, with a Hubbard U where the polymorph has one.

The values are those of state F3-1, which stands for 61% of the polymorph at 300 K. The other orderings are left out.

The cell, in Å, is the one relaxed in r²SCAN+rVV10, with 34 atoms. Tensors are in its Cartesian frame.

```
    0.0000    -3.8994     0.0000
  -10.1362     0.0000     0.0122
    4.7818     0.0000   -13.2333
```

The density was found in r²SCAN+U, in VASP, with plane waves to 500 eV on an 8×4×3 mesh. 2 atoms start with a moment (parallel, as in the lowest of the calculated orders that fit this cell), and on the density's mesh the cell ends with 14.13 μB. The moments are kept fully ordered at every temperature. U − J is 2.6 eV on Gd, as fixed by matching HSE06's moment in this compound. The levels were then calculated on an 18×8×6 mesh, at 260 distinct points, and BoltzTraP2's Fourier series carried them to a 125×55×45 one. All that took 6590 s on 60 CPUs (AMD EPYC). These are the levels of the 8 bands that come nearest to the Fermi level, in eV from VASP's value of it, at the 120 points where one is nearest.

| k | Band 300↑ | Band 301↑ | Band 302↑ | Band 303↑ | Band 304↑ | Band 285↓ | Band 287↓ | Band 288↓ |
| --- | --- | --- | --- | --- | --- | --- | --- | --- |
| (0.167, 0, 0.167) | −0.023 | 0.000 | 0.152 | 0.213 | 0.257 | −0.061 | 0.004 | 0.151 |
| (0.444, 0.25, 0.167) | −0.360 | −0.259 | −0.156 | −0.117 | 0.000 | −0.405 | −0.236 | −0.124 |
| (0.056, −0.375, 0.167) | 0.000 | 0.088 | 0.211 | 0.285 | 0.318 | −0.042 | 0.087 | 0.238 |
| (0.278, 0.375, 0.333) | −0.071 | 0.000 | 0.101 | 0.136 | 0.192 | −0.108 | 0.011 | 0.113 |
| (0.222, −0.125, 0.333) | −0.077 | 0.000 | 0.080 | 0.176 | 0.307 | −0.107 | 0.006 | 0.082 |
| (0.444, 0, 0.5) | −0.184 | −0.155 | −0.113 | 0.000 | 0.061 | −0.372 | −0.136 | −0.096 |
| (0.278, 0.5, 0.5) | 0.000 | 0.035 | 0.087 | 0.120 | 0.243 | −0.112 | 0.041 | 0.102 |
| (0.333, 0, 0) | −0.248 | −0.150 | 0.001 | 0.068 | 0.131 | −0.283 | −0.147 | 0.001 |
| (0.278, 0.25, 0) | −0.116 | −0.003 | 0.075 | 0.162 | 0.186 | −0.198 | 0.001 | 0.085 |
| (0.333, 0.25, 0) | −0.222 | −0.155 | −0.006 | 0.057 | 0.112 | −0.275 | −0.141 | 0.001 |
| (0.333, 0.25, 0.167) | −0.214 | −0.153 | 0.001 | 0.058 | 0.125 | −0.241 | −0.135 | 0.004 |
| (0.278, −0.25, 0.167) | −0.083 | 0.001 | 0.059 | 0.141 | 0.195 | −0.123 | 0.010 | 0.067 |
| (0.056, −0.125, 0.167) | 0.041 | 0.092 | 0.202 | 0.238 | 0.284 | −0.001 | 0.087 | 0.212 |
| (0, 0.25, 0.333) | 0.001 | 0.039 | 0.164 | 0.191 | 0.283 | −0.054 | 0.060 | 0.156 |
| (0.056, 0, 0.5) | 0.001 | 0.078 | 0.107 | 0.163 | 0.262 | −0.029 | 0.081 | 0.103 |
| (0.389, 0, 0) | −0.352 | −0.278 | −0.067 | 0.002 | 0.083 | −0.391 | −0.262 | −0.068 |
| (0.278, 0.125, 0) | −0.119 | −0.003 | 0.028 | 0.094 | 0.190 | −0.203 | −0.002 | 0.034 |
| (0.111, 0.25, 0) | −0.002 | 0.081 | 0.160 | 0.228 | 0.345 | −0.121 | 0.095 | 0.169 |
| (0.389, 0.375, 0) | −0.351 | −0.210 | −0.074 | 0.002 | 0.092 | −0.353 | −0.192 | −0.072 |
| (0.222, 0.125, 0.167) | −0.066 | −0.026 | 0.101 | 0.201 | 0.245 | −0.219 | −0.002 | 0.099 |
| (0.389, 0.125, 0.167) | −0.275 | −0.204 | −0.143 | −0.012 | 0.075 | −0.360 | −0.193 | −0.138 |
| (0.5, 0.5, 0.167) | −0.257 | −0.141 | −0.121 | −0.037 | 0.081 | −0.417 | −0.146 | −0.099 |
| (0.333, −0.375, 0.167) | −0.220 | −0.090 | 0.002 | 0.069 | 0.111 | −0.228 | −0.073 | 0.009 |
| (0.333, 0, 0.333) | −0.181 | −0.130 | −0.002 | 0.100 | 0.164 | −0.313 | −0.123 | 0.002 |
| (0.444, 0.125, 0.333) | −0.313 | −0.252 | −0.137 | −0.098 | −0.002 | −0.372 | −0.230 | −0.113 |
| (0.444, 0.375, 0.333) | −0.328 | −0.296 | −0.157 | −0.129 | −0.019 | −0.416 | −0.273 | −0.155 |
| (0.222, 0.125, 0.5) | −0.131 | −0.002 | 0.068 | 0.175 | 0.298 | −0.154 | 0.009 | 0.075 |
| (0.333, 0.25, 0.5) | −0.147 | −0.022 | 0.002 | 0.106 | 0.164 | −0.265 | −0.020 | 0.011 |
| (0.056, 0, 0.167) | 0.051 | 0.104 | 0.180 | 0.207 | 0.283 | 0.003 | 0.132 | 0.181 |
| (0.444, 0.125, 0.167) | −0.354 | −0.298 | −0.187 | −0.115 | −0.014 | −0.402 | −0.279 | −0.171 |
| (0.111, 0.25, 0.167) | −0.012 | 0.049 | 0.117 | 0.198 | 0.296 | −0.096 | 0.063 | 0.129 |
| (0.056, 0.375, 0.167) | 0.003 | 0.067 | 0.109 | 0.198 | 0.302 | −0.107 | 0.079 | 0.123 |
| (0.333, 0.5, 0.167) | −0.211 | −0.061 | −0.015 | 0.114 | 0.151 | −0.293 | −0.051 | −0.003 |
| (0.111, 0.125, 0.333) | −0.015 | 0.065 | 0.116 | 0.189 | 0.275 | −0.071 | 0.085 | 0.119 |
| (0.389, 0.125, 0.333) | −0.271 | −0.163 | −0.047 | −0.010 | 0.049 | −0.405 | −0.146 | −0.034 |
| (0, −0.125, 0.333) | 0.060 | 0.094 | 0.162 | 0.247 | 0.277 | −0.003 | 0.128 | 0.166 |
| (0.167, 0, 0.5) | −0.095 | −0.004 | 0.168 | 0.204 | 0.359 | −0.161 | 0.003 | 0.164 |
| (0.111, 0, 0) | 0.050 | 0.054 | 0.138 | 0.218 | 0.305 | −0.004 | 0.076 | 0.145 |
| (0, 0.125, 0) | 0.059 | 0.165 | 0.165 | 0.222 | 0.285 | 0.004 | 0.155 | 0.201 |
| (0.056, 0.125, 0) | 0.048 | 0.078 | 0.201 | 0.231 | 0.273 | 0.004 | 0.105 | 0.213 |
| (0.278, 0, 0.167) | −0.108 | −0.030 | 0.004 | 0.115 | 0.184 | −0.181 | −0.023 | 0.005 |
| (0, 0.125, 0.167) | 0.054 | 0.100 | 0.198 | 0.226 | 0.272 | −0.013 | 0.092 | 0.216 |
| (0.056, 0.125, 0.167) | 0.020 | 0.072 | 0.171 | 0.219 | 0.305 | 0.008 | 0.096 | 0.185 |
| (0.333, −0.25, 0.167) | −0.197 | −0.135 | −0.008 | 0.021 | 0.098 | −0.245 | −0.125 | −0.004 |
| (0.333, 0.375, 0.333) | −0.153 | −0.030 | −0.007 | 0.093 | 0.138 | −0.233 | −0.020 | 0.004 |
| (0.278, −0.375, 0.333) | −0.036 | 0.004 | 0.069 | 0.173 | 0.220 | −0.134 | 0.023 | 0.079 |
| (0.389, −0.25, 0.333) | −0.249 | −0.192 | −0.156 | −0.034 | −0.004 | −0.370 | −0.178 | −0.147 |
| (0.278, 0.375, 0.5) | 0.004 | 0.015 | 0.071 | 0.117 | 0.206 | −0.115 | 0.024 | 0.093 |
| (0.444, 0, 0) | −0.372 | −0.287 | −0.184 | −0.119 | −0.029 | −0.449 | −0.261 | −0.195 |
| (0.333, 0.375, 0) | −0.216 | −0.142 | −0.005 | 0.071 | 0.157 | −0.302 | −0.122 | 0.005 |
| (0.167, 0.125, 0.167) | −0.016 | 0.005 | 0.132 | 0.207 | 0.260 | −0.119 | 0.022 | 0.134 |
| (0.333, 0.375, 0.167) | −0.205 | −0.111 | −0.008 | 0.071 | 0.163 | −0.274 | −0.093 | −0.005 |
| (0.056, 0.5, 0.167) | −0.018 | 0.089 | 0.140 | 0.245 | 0.320 | −0.101 | 0.096 | 0.149 |
| (0.444, −0.375, 0.167) | −0.327 | −0.252 | −0.184 | −0.077 | −0.017 | −0.387 | −0.228 | −0.159 |
| (0.5, −0.25, 0.167) | −0.414 | −0.267 | −0.254 | −0.150 | −0.074 | −0.405 | −0.251 | −0.245 |
| (0.444, 0.5, 0.167) | −0.280 | −0.225 | −0.126 | −0.018 | 0.067 | −0.398 | −0.177 | −0.118 |
| (0.389, −0.375, 0.167) | −0.329 | −0.189 | −0.104 | −0.023 | 0.052 | −0.329 | −0.173 | −0.101 |
| (0.389, 0, 0.333) | −0.272 | −0.150 | −0.038 | −0.020 | 0.080 | −0.398 | −0.139 | −0.024 |
| (0, 0.25, 0.5) | −0.006 | 0.108 | 0.125 | 0.186 | 0.241 | −0.017 | 0.117 | 0.128 |
| (0.167, 0.25, 0.5) | −0.065 | −0.016 | 0.130 | 0.202 | 0.302 | −0.103 | −0.006 | 0.134 |
| (0.222, 0.5, 0.5) | −0.029 | 0.006 | 0.127 | 0.244 | 0.271 | −0.066 | 0.014 | 0.125 |
| (0.5, 0, 0.167) | −0.351 | −0.349 | −0.242 | −0.166 | −0.041 | −0.374 | −0.324 | −0.224 |
| (0.111, −0.25, 0.167) | −0.007 | 0.055 | 0.158 | 0.239 | 0.347 | −0.093 | 0.084 | 0.164 |
| (0.389, −0.375, 0.333) | −0.274 | −0.207 | −0.146 | −0.026 | 0.022 | −0.316 | −0.194 | −0.132 |
| (0, −0.25, 0.333) | 0.025 | 0.163 | 0.167 | 0.231 | 0.242 | 0.007 | 0.162 | 0.183 |
| (0.389, 0.125, 0.5) | −0.257 | −0.122 | −0.055 | −0.007 | 0.075 | −0.374 | −0.106 | −0.044 |
| (0.444, 0.25, 0) | −0.352 | −0.247 | −0.178 | −0.161 | −0.023 | −0.410 | −0.215 | −0.157 |
| (0.389, 0, 0.167) | −0.300 | −0.227 | −0.112 | −0.008 | 0.100 | −0.389 | −0.220 | −0.105 |
| (0.278, 0.375, 0.167) | −0.116 | −0.018 | 0.107 | 0.145 | 0.178 | −0.144 | −0.008 | 0.116 |
| (0.167, −0.375, 0.167) | −0.024 | 0.050 | 0.168 | 0.273 | 0.312 | −0.114 | 0.064 | 0.175 |
| (0.167, 0, 0.333) | −0.061 | −0.014 | 0.159 | 0.215 | 0.320 | −0.158 | −0.008 | 0.158 |
| (0.222, 0.125, 0.333) | −0.123 | −0.008 | 0.077 | 0.189 | 0.261 | −0.206 | 0.013 | 0.087 |
| (0.389, 0.25, 0.333) | −0.271 | −0.179 | −0.082 | −0.018 | 0.049 | −0.330 | −0.164 | −0.077 |
| (0.222, 0.5, 0.333) | −0.021 | 0.008 | 0.126 | 0.224 | 0.257 | −0.075 | 0.021 | 0.128 |
| (0.222, 0, 0.5) | −0.181 | −0.016 | 0.102 | 0.159 | 0.282 | −0.187 | −0.008 | 0.114 |
| (0.278, 0.25, 0.5) | −0.075 | −0.021 | 0.069 | 0.163 | 0.207 | −0.156 | −0.008 | 0.074 |
| (0.444, 0.375, 0.167) | −0.295 | −0.187 | −0.136 | −0.016 | 0.023 | −0.386 | −0.144 | −0.111 |
| (0.389, −0.25, 0.167) | −0.292 | −0.239 | −0.120 | −0.074 | 0.009 | −0.312 | −0.225 | −0.120 |
| (0.111, 0, 0.333) | −0.028 | 0.059 | 0.160 | 0.228 | 0.285 | −0.083 | 0.069 | 0.160 |
| (0.056, 0.25, 0.333) | 0.009 | 0.078 | 0.119 | 0.184 | 0.244 | −0.111 | 0.094 | 0.130 |
| (0.167, 0, 0) | −0.010 | 0.026 | 0.139 | 0.189 | 0.242 | −0.046 | 0.028 | 0.140 |
| (0.111, 0.375, 0) | −0.026 | 0.054 | 0.098 | 0.224 | 0.308 | −0.116 | 0.075 | 0.100 |
| (0.111, 0.5, 0) | −0.079 | 0.010 | 0.083 | 0.193 | 0.330 | −0.137 | 0.029 | 0.088 |
| (0.5, 0.25, 0.167) | −0.411 | −0.219 | −0.219 | −0.103 | −0.030 | −0.396 | −0.181 | −0.179 |
| (0.167, 0.375, 0.167) | −0.105 | 0.010 | 0.126 | 0.199 | 0.322 | −0.125 | 0.015 | 0.137 |
| (0.222, 0.375, 0.167) | −0.096 | 0.010 | 0.140 | 0.188 | 0.257 | −0.111 | 0.013 | 0.150 |
| (0.111, −0.125, 0.167) | −0.010 | 0.066 | 0.151 | 0.241 | 0.294 | −0.032 | 0.074 | 0.157 |
| (0.333, 0.125, 0.333) | −0.200 | −0.109 | 0.010 | 0.101 | 0.131 | −0.274 | −0.102 | 0.013 |
| (0.111, 0.375, 0.333) | −0.059 | 0.010 | 0.116 | 0.220 | 0.327 | −0.103 | 0.030 | 0.129 |
| (0.111, 0, 0.5) | −0.030 | 0.056 | 0.149 | 0.220 | 0.324 | −0.109 | 0.067 | 0.141 |
| (0.444, 0.5, 0.5) | −0.371 | −0.288 | −0.240 | −0.121 | −0.032 | −0.401 | −0.266 | −0.222 |
| (0.222, 0.25, 0.167) | −0.065 | −0.015 | 0.136 | 0.202 | 0.306 | −0.202 | −0.011 | 0.140 |
| (0.222, 0.25, 0.333) | −0.074 | −0.019 | 0.106 | 0.187 | 0.284 | −0.164 | −0.011 | 0.112 |
| (0.167, 0.375, 0.5) | −0.070 | 0.011 | 0.191 | 0.234 | 0.309 | −0.074 | 0.020 | 0.202 |
| (0.333, 0.5, 0) | −0.251 | −0.090 | −0.032 | 0.119 | 0.171 | −0.316 | −0.081 | −0.012 |
| (0.222, 0, 0.167) | −0.065 | −0.026 | 0.102 | 0.175 | 0.245 | −0.101 | −0.012 | 0.099 |
| (0.111, 0.125, 0.167) | 0.012 | 0.054 | 0.167 | 0.208 | 0.287 | −0.052 | 0.072 | 0.176 |
| (0, −0.125, 0.167) | 0.081 | 0.128 | 0.166 | 0.223 | 0.302 | 0.012 | 0.128 | 0.191 |
| (0.222, 0, 0.333) | −0.124 | −0.022 | 0.116 | 0.157 | 0.270 | −0.203 | −0.012 | 0.118 |
| (0, −0.375, 0.333) | −0.016 | 0.159 | 0.194 | 0.223 | 0.292 | −0.035 | 0.153 | 0.226 |
| (0.056, −0.375, 0.333) | 0.012 | 0.050 | 0.211 | 0.271 | 0.309 | −0.025 | 0.044 | 0.232 |
| (0.056, 0.125, 0.5) | 0.012 | 0.102 | 0.110 | 0.172 | 0.270 | −0.057 | 0.107 | 0.132 |
| (0.056, 0.5, 0.5) | −0.012 | 0.061 | 0.183 | 0.248 | 0.285 | −0.081 | 0.050 | 0.201 |
| (0.056, 0.25, 0) | 0.013 | 0.075 | 0.190 | 0.230 | 0.291 | −0.030 | 0.101 | 0.197 |
| (0.5, 0.375, 0) | −0.251 | −0.153 | −0.141 | −0.066 | 0.075 | −0.369 | −0.132 | −0.120 |
| (0.111, 0.5, 0.167) | −0.051 | −0.027 | 0.126 | 0.242 | 0.326 | −0.135 | −0.013 | 0.136 |
| (0.056, 0.125, 0.333) | 0.013 | 0.076 | 0.110 | 0.185 | 0.256 | −0.039 | 0.082 | 0.120 |
| (0.167, 0.375, 0.333) | −0.072 | 0.013 | 0.127 | 0.231 | 0.282 | −0.113 | 0.023 | 0.134 |
| (0.333, −0.25, 0.333) | −0.142 | −0.085 | −0.014 | 0.055 | 0.133 | −0.252 | −0.081 | −0.013 |
| (0.111, −0.125, 0.333) | −0.032 | 0.069 | 0.146 | 0.232 | 0.302 | −0.117 | 0.074 | 0.156 |
| (0.222, 0, 0) | −0.019 | 0.014 | 0.081 | 0.136 | 0.209 | −0.054 | 0.014 | 0.082 |
| (0.444, 0.375, 0) | −0.274 | −0.206 | −0.121 | −0.014 | 0.058 | −0.400 | −0.174 | −0.105 |
| (0.167, 0.25, 0.167) | −0.039 | 0.017 | 0.146 | 0.209 | 0.283 | −0.136 | 0.014 | 0.154 |
| (0.389, 0.375, 0.333) | −0.244 | −0.190 | −0.079 | −0.017 | 0.065 | −0.346 | −0.173 | −0.071 |
| (0.444, 0.5, 0.333) | −0.335 | −0.296 | −0.189 | −0.092 | −0.014 | −0.415 | −0.275 | −0.174 |
| (0.056, 0.375, 0.5) | −0.014 | 0.062 | 0.180 | 0.224 | 0.285 | −0.077 | 0.059 | 0.195 |
| (0.056, 0, 0) | 0.038 | 0.074 | 0.182 | 0.223 | 0.285 | 0.024 | 0.094 | 0.185 |
| (0.278, 0, 0) | −0.101 | −0.015 | 0.021 | 0.080 | 0.186 | −0.199 | −0.026 | 0.025 |
| (0.111, 0.125, 0) | 0.021 | 0.070 | 0.162 | 0.194 | 0.318 | −0.015 | 0.079 | 0.171 |
| (0.5, 0, 0.333) | −0.324 | −0.206 | −0.137 | −0.045 | 0.015 | −0.347 | −0.192 | −0.116 |

For the density VASP printed:

```
       N       E                     dE             d eps       ncg     rms          rms(c)
DAV:   1     0.128579579389E+05    0.12858E+05   -0.33212E+05 49800   0.227E+03
DAV:   2     0.105579827265E+03   -0.12752E+05   -0.12451E+05 53040   0.986E+02
DAV:   3    -0.171435850515E+04   -0.18199E+04   -0.17059E+04 64970   0.371E+02
DAV:   4    -0.191663773658E+04   -0.20228E+03   -0.17892E+03 72530   0.131E+02
DAV:   5    -0.194032899892E+04   -0.23691E+02   -0.21834E+02 82500   0.387E+01
DAV:   6    -0.194262804293E+04   -0.22990E+01   -0.21780E+01 90360   0.112E+01    0.429E+02
DAV:   7    -0.153274971707E+04    0.40988E+03   -0.14264E+02 69900   0.413E+01    0.295E+02
DAV:   8    -0.154004979688E+04   -0.73001E+01   -0.75523E+01 70200   0.528E+01    0.128E+02
DAV:   9    -0.154629353586E+04   -0.62437E+01   -0.52162E+01 75410   0.313E+01    0.652E+01
DAV:  10    -0.153617072119E+04    0.10123E+02   -0.19776E+01 68530   0.165E+01    0.364E+01
DAV:  11    -0.153654061332E+04   -0.36989E+00   -0.60715E+00 72720   0.909E+00    0.265E+01
DAV:  12    -0.153600324043E+04    0.53737E+00   -0.35317E+00 71400   0.740E+00    0.172E+01
DAV:  13    -0.153584637056E+04    0.15687E+00   -0.98413E-01 70400   0.427E+00    0.128E+01
DAV:  14    -0.153582244329E+04    0.23927E-01   -0.26756E-01 74450   0.255E+00    0.104E+01
DAV:  15    -0.153582547444E+04   -0.30311E-02   -0.25043E-01 70860   0.282E+00    0.604E+00
DAV:  16    -0.153579403941E+04    0.31435E-01   -0.16892E-01 72120   0.229E+00    0.427E+00
DAV:  17    -0.153579049064E+04    0.35488E-02   -0.57996E-02 78160   0.110E+00    0.273E+00
DAV:  18    -0.153579019341E+04    0.29722E-03   -0.14841E-02 74170   0.472E-01    0.133E+00
DAV:  19    -0.153579037474E+04   -0.18133E-03   -0.37015E-03 67040   0.204E-01    0.711E-01
DAV:  20    -0.153579011793E+04    0.25681E-03   -0.25854E-03 71410   0.184E-01    0.449E-01
DAV:  21    -0.153579002320E+04    0.94733E-04   -0.83133E-04 48530   0.131E-01    0.331E-01
DAV:  22    -0.153579010501E+04   -0.81813E-04   -0.40149E-04 34500   0.948E-02    0.258E-01
DAV:  23    -0.153579009895E+04    0.60634E-05   -0.17163E-04 27040   0.887E-02    0.100E-01
DAV:  24    -0.153579008899E+04    0.99622E-05   -0.90776E-05 27060   0.501E-02    0.625E-02
DAV:  25    -0.153579010042E+04   -0.11429E-04   -0.69247E-05 26310   0.375E-02    0.379E-02
DAV:  26    -0.153579011484E+04   -0.14420E-04   -0.52522E-05 26290   0.310E-02    0.373E-02
DAV:  27    -0.153579013477E+04   -0.19932E-04   -0.62955E-05 26930   0.301E-02    0.365E-02
DAV:  28    -0.153579015017E+04   -0.15402E-04   -0.50584E-05 26230   0.279E-02    0.251E-02
DAV:  29    -0.153579017108E+04   -0.20910E-04   -0.67240E-05 27070   0.261E-02    0.223E-02
DAV:  30    -0.153579018208E+04   -0.11001E-04   -0.40856E-05 26270   0.259E-02    0.217E-02
DAV:  31    -0.153579018290E+04   -0.81401E-06   -0.26019E-05 26100   0.209E-02
   1 F= -.15357902E+04 E0= -.15357299E+04  d E =-.120590E+00  mag=    14.1285
```

### The Fermi surface

Counting the electrons on the fine mesh at 300 K puts the Fermi level 0 meV from VASP's. The sheets are:

| Band | Share of the zone filled | States per eV and cell | Speed (10⁶ m/s) | Width (eV) |
| --- | --- | --- | --- | --- |
| 298↑ | 0.998 | 0.0780 | 0.16 | 0.56 |
| 299↑ | 0.960 | 0.957 | 0.13 | 0.53 |
| 300↑ | 0.827 | 2.77 | 0.11 | 0.51 |
| 301↑ | 0.554 | 3.45 | 0.12 | 0.55 |
| 302↑ | 0.351 | 1.53 | 0.16 | 0.53 |
| 303↑ | 0.230 | 1.34 | 0.19 | 0.53 |
| 304↑ | 0.129 | 1.29 | 0.18 | 0.51 |
| 305↑ | 0.014 | 0.389 | 0.17 | 0.46 |
| 306↑ | 0.002 | 0.0777 | 0.16 | 0.48 |
| 284↓ | 0.997 | 0.114 | 0.15 | 0.55 |
| 285↓ | 0.951 | 1.17 | 0.12 | 0.54 |
| 286↓ | 0.800 | 2.97 | 0.12 | 0.50 |
| 287↓ | 0.521 | 3.10 | 0.13 | 0.52 |
| 288↓ | 0.342 | 1.49 | 0.17 | 0.52 |
| 289↓ | 0.212 | 1.43 | 0.19 | 0.54 |
| 290↓ | 0.105 | 1.27 | 0.18 | 0.49 |
| 291↓ | 0.007 | 0.226 | 0.17 | 0.45 |

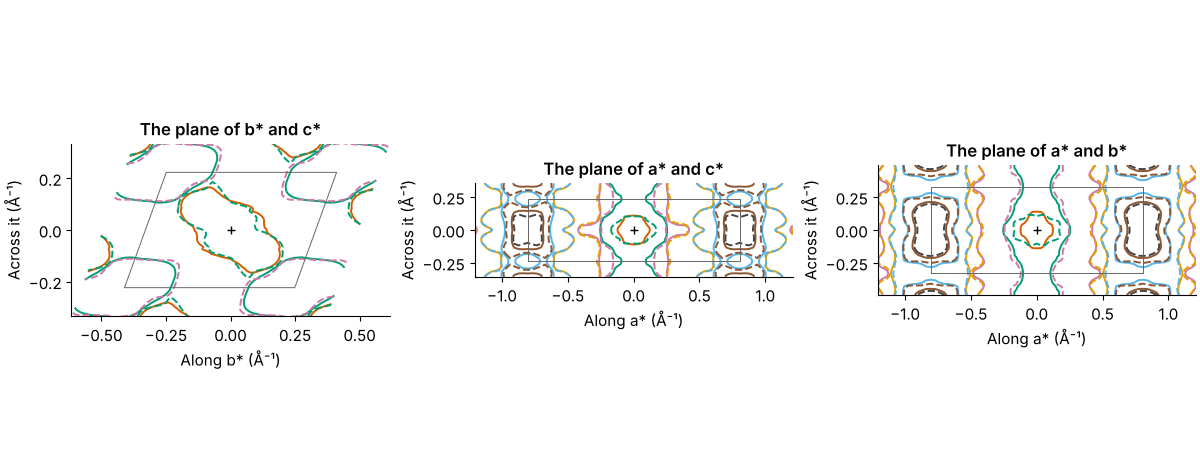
The Fermi surface of GdTc4Pt12 (F3), cut by three planes through Γ, which the cross marks. The grey outline is one cell of the reciprocal lattice, whose a*, b* and c* lie along the Cartesian directions (0.00, −1.00, 0.00), (−0.94, 0.00, −0.34) and (0.00, 0.00, −1.00). Colours tell neighbouring bands apart, and repeat. Dashed lines are those of spin ↓, the minority.

### Conduction

With one time τ between collisions, σ/τ = e² ∑ vv (−∂f/∂E) over a unit volume. At 300 K, in 10¹⁹ S/(m s), it is:

```
    3.698     0.000     0.127
    0.000     8.322     0.000
    0.127     0.000     3.465
```

Each principal value gives a plasma energy ħ√(σ/τε₀). With one free path λ instead, σ/λ is the same sum with each term over its speed. In 10¹⁴ S/m² it is:

```
    2.401     0.000     0.080
    0.000     5.021     0.000
    0.080     0.000     2.244
```

17 bands cross the Fermi level, with 0.70 states per eV and atom and a root mean square speed of 0.15×10⁶ m/s. The unscreened plasma energies along the principal axes are 1.3, 1.4 and 2.0 eV. The product of the resistivity and the free path is 31×10⁻¹⁶ Ω m², the inverse of the mean σ/λ, which is for grains side by side.

| T (K) | Fermi level (meV) | States per eV and atom | σ/τ (S/(m s)) | σ/τ on the coarser mesh | S (μV/K) | S on the coarser mesh |
| --- | --- | --- | --- | --- | --- | --- |
| 300 | 0 | 0.697 | 5.16×10¹⁹ | 3.58×10¹⁹ | +13.7 | +15.0 |
| 600 | 0 | 0.705 | 5.18×10¹⁹ | 3.50×10¹⁹ | +19.3 | +21.5 |
| 900 | +1 | 0.712 | 5.16×10¹⁹ | 3.43×10¹⁹ | +19.5 | +20.7 |

### Limits

With the bands that adjoin them, those at the Fermi level span at least 2.3 eV. A large cell folds its bands, so one band's width doesn't show that the electrons are localised. Two bands touch within 0.1 eV of the Fermi level. The Fourier series rounds that crossing, which tends to make the density of states too high and the speeds too low. Spin–orbit coupling is left out, though it's strong in the open f shell of Gd. So the moments are of spin alone, and wherever f states carry the current these values may be off by far more than their error bars. That shell's filling is the one in which the run settled, and wasn't compared with others. A mesh twice as coarse, on the same density, changes the mean σ/τ by 31%, and a Fourier series smooths the places where bands cross. Spin–orbit coupling is left out. The time between collisions wasn't calculated, since that needs the coupling to phonons, so no resistivity is predicted. One time for all carriers often gives a metal's Seebeck coefficient the wrong sign.
